# Simulated properties of Zn5Fe5Co5Br24O3, polymorph S526

The nominal charges in Zn5Fe5Co5Br24O3 are Zn +2, Fe +2, Co +2, Br -1 and O -2. A structure search gave the polymorphs and their orderings their names. “The learned potential” is the interatomic potential of that search. Our DFT code, like VASP, is a plane-wave DFT code. These logs supplement a report on the compound, whose other calculations supply the inputs that aren't derived here.

S526, an ordered state, as relaxed in r²SCAN+rVV10 with no U, in fractional coordinates:
P1; a 6.440, b 6.479, c 27.745, α 95.4, β 91.3, γ 119.7
Zn 0.027 0.646 0.951
Zn 0.620 0.653 0.262
Zn 0.831 0.529 0.058
Zn 0.607 0.767 0.922
Zn 0.047 0.125 0.487
Fe 0.032 0.083 0.012
Fe 0.380 0.791 0.488
Fe 0.798 0.593 0.711
Fe 0.549 0.169 0.968
Fe 0.953 0.318 0.262
Co 0.465 0.927 0.710
Co 0.286 0.984 0.262
Co 0.471 0.898 0.032
Co 0.712 0.458 0.488
Co 0.131 0.259 0.710
Br 0.361 0.425 0.434
Br 0.442 0.563 0.658
Br 0.064 0.488 0.540
Br 0.154 0.623 0.763
Br 0.520 0.033 0.879
Br 0.880 0.901 0.091
Br 0.265 0.286 0.210
Br 0.975 0.015 0.315
Br 0.692 0.096 0.434
Br 0.777 0.225 0.658
Br 0.403 0.160 0.540
Br 0.482 0.288 0.763
Br 0.873 0.696 0.876
Br 0.210 0.511 0.066
Br 0.595 0.950 0.210
Br 0.308 0.687 0.316
Br 0.023 0.758 0.435
Br 0.112 0.897 0.658
Br 0.733 0.820 0.541
Br 0.819 0.963 0.763
Br 0.218 0.405 0.928
Br 0.546 0.210 0.098
Br 0.938 0.624 0.209
Br 0.639 0.348 0.315
O 0.711 0.973 0.984
O 0.761 0.483 0.989
O 0.235 0.953 0.990
Zn has 4 or 6 Br/O at 1.91–2.63 Å; Fe has 4 or 6 Br/O at 1.83–2.68 Å; Co has 4 or 6 Br/O at 1.97–2.61 Å.
By those neighbours, the Zn polyhedra share corners with one another and form isolated groups and chains; the Fe polyhedra share corners with one another and form isolated groups and chains; the Co polyhedra share edges with one another and form isolated groups and sheets. All the bonds between cations and anions together form sheets.

A calculation below may use another cell or other axes, or relax the structure again.

## Magnetism of Zn5Fe5Co5Br24O3, polymorph S526

These runs look for the magnetic ground state. They fix a Hubbard U, try several fillings of the open shells, and go on to compare spin orders where there are any to compare.

Starting structure, polymorph S526, as r²SCAN+rVV10 relaxed it
atoms  volume (Å³ an atom)
42     23.764

Our DFT code, linear response in r²SCAN+U, polymorph S526, in a first state, with U in = Co 4.0 eV, Fe 4.0 eV, cell repeated 2×1×1
Crystal: 84 atoms, lattice volume = 1996.208 Å³
Fe (atom 3 and its equivalents): n₀ = 6.2270, χ₀ = -0.0673 eV⁻¹, χ = -0.0542 eV⁻¹, U = 3.569 eV
Fe (atom 4 and its equivalents): n₀ = 6.2547, χ₀ = -0.0796 eV⁻¹, χ = -0.0630 eV⁻¹, U = 3.316 eV
Fe (atom 5 and its equivalents): n₀ = 6.2556, χ₀ = -0.0793 eV⁻¹, χ = -0.0628 eV⁻¹, U = 3.297 eV
Fe (atom 6 and its equivalents): n₀ = 6.2415, χ₀ = -0.1119 eV⁻¹, χ = -0.0751 eV⁻¹, U = 4.202 eV
Fe (atom 7 and its equivalents): n₀ = 6.2557, χ₀ = -0.0797 eV⁻¹, χ = -0.0631 eV⁻¹, U = 3.309 eV
Co (atom 8 and its equivalents): n₀ = 7.2695, χ₀ = -0.0929 eV⁻¹, χ = -0.0683 eV⁻¹, U = 3.879 eV
Co (atom 9 and its equivalents): n₀ = 7.2690, χ₀ = -0.0937 eV⁻¹, χ = -0.0686 eV⁻¹, U = 3.894 eV
Co (atom 10 and its equivalents): n₀ = 7.2788, χ₀ = -0.1030 eV⁻¹, χ = -0.0713 eV⁻¹, U = 4.111 eV
(the other sites' lines are left out, though they count in each element's mean)

Our DFT code, linear response in r²SCAN+U, polymorph S526, in the lowest state of the search below, with U in = Co 3.93 eV, Fe 3.54 eV, cell repeated 2×1×1
Crystal: 84 atoms, lattice volume = 1996.208 Å³
Fe (atom 3 and its equivalents): n₀ = 6.2370, χ₀ = -0.0719 eV⁻¹, χ = -0.0558 eV⁻¹, U = 4.011 eV
Fe (atom 4 and its equivalents): n₀ = 6.2669, χ₀ = -0.0854 eV⁻¹, χ = -0.0651 eV⁻¹, U = 3.657 eV
Fe (atom 5 and its equivalents): n₀ = 6.2677, χ₀ = -0.0846 eV⁻¹, χ = -0.0648 eV⁻¹, U = 3.623 eV
Fe (atom 6 and its equivalents): n₀ = 6.2456, χ₀ = -0.1248 eV⁻¹, χ = -0.0795 eV⁻¹, U = 4.324 eV
Fe (atom 7 and its equivalents): n₀ = 6.2677, χ₀ = -0.0856 eV⁻¹, χ = -0.0652 eV⁻¹, U = 3.657 eV
Co (atom 8 and its equivalents): n₀ = 7.2717, χ₀ = -0.0939 eV⁻¹, χ = -0.0683 eV⁻¹, U = 3.986 eV
Co (atom 9 and its equivalents): n₀ = 7.2711, χ₀ = -0.0945 eV⁻¹, χ = -0.0686 eV⁻¹, U = 4.002 eV
Co (atom 10 and its equivalents): n₀ = 7.2874, χ₀ = -0.1094 eV⁻¹, χ = -0.0733 eV⁻¹, U = 4.206 eV
(the other sites' lines are left out, though they count in each element's mean)



Occupation-matrix control in r²SCAN+U, polymorph S526, Fe with 6 electrons: 9 of 9 starts converged (the shell has 5 high-spin fillings), and the lowest 9 are listed
start                         above lowest (eV an ion)  gap (eV)  moments (μB)
↑ z2 xz yz x2-y2 xy, ↓ z2     0.0000                    2.48      O |m| 0.08 to 0.14 Fe |m| 3.23 to 3.65 Co |m| 2.49 to 2.71
↑ z2 xz yz x2-y2 xy, ↓ xy     0.0011                    2.48      O |m| 0.08 to 0.14 Fe |m| 3.23 to 3.65 Co |m| 2.49 to 2.71
↑ z2 xz yz x2-y2 xy, ↓ x2-y2  0.0028                    2.48      O |m| 0.08 to 0.14 Fe |m| 3.23 to 3.65 Co |m| 2.49 to 2.71
↑ z2 xz yz x2-y2 xy, ↓ yz     0.0060                    2.48      O |m| 0.08 to 0.14 Fe |m| 3.23 to 3.65 Co |m| 2.49 to 2.71
↑ z2 xz yz x2-y2 xy, ↓ xz     0.0065                    2.48      O |m| 0.08 to 0.14 Fe |m| 3.23 to 3.65 Co |m| 2.49 to 2.71
↑ z2 xz yz xy, ↓ xz yz        0.7070                    1.67      O |m| 0.08 to 0.14 Fe |m| 1.93 to 3.31 Co |m| 2.49 to 2.71
↑ xz yz x2-y2 xy, ↓ xz yz     1.2332                    1.73      Fe |m| 1.69 to 1.94 Co |m| 2.50 to 2.71
↑ xz yz x2-y2, ↓ xz yz x2-y2  1.2780                    2.52      Fe |m| 0.00 to 0.03 Co |m| 2.50 to 2.71
↑ xz yz xy, ↓ xz yz xy        1.2816                    2.53      Fe |m| 0.00 to 0.03 Co |m| 2.50 to 2.71

Occupation-matrix control in r²SCAN+U, polymorph S526, Co with 7 electrons: 12 of 12 starts converged (the shell has 10 high-spin fillings), and the lowest 10 are listed
start                            above lowest (eV an ion)  gap (eV)  moments (μB)
↑ z2 xz yz x2-y2 xy, ↓ z2 xz     0.0000                    2.48      O |m| 0.08 to 0.14 Fe |m| 3.23 to 3.65 Co |m| 2.49 to 2.71
↑ z2 xz yz x2-y2 xy, ↓ x2-y2 xy  0.0000                    2.48      O |m| 0.08 to 0.14 Fe |m| 3.23 to 3.65 Co |m| 2.49 to 2.71
↑ z2 xz yz x2-y2 xy, ↓ z2 yz     0.0043                    2.43      O |m| 0.08 to 0.14 Fe |m| 3.23 to 3.65 Co |m| 2.49 to 2.71
↑ z2 xz yz x2-y2 xy, ↓ xz x2-y2  0.0126                    2.42      O |m| 0.08 to 0.14 Fe |m| 3.23 to 3.65 Co |m| 2.49 to 2.71
↑ z2 xz yz x2-y2 xy, ↓ z2 x2-y2  0.0126                    2.42      O |m| 0.08 to 0.14 Fe |m| 3.23 to 3.65 Co |m| 2.49 to 2.71
↑ z2 xz yz x2-y2 xy, ↓ yz x2-y2  0.0184                    2.41      O |m| 0.08 to 0.14 Fe |m| 3.23 to 3.65 Co |m| 2.49 to 2.71
↑ z2 xz yz x2-y2 xy, ↓ yz xy     0.1320                    2.14      O |m| 0.08 to 0.14 Fe |m| 3.23 to 3.65 Co |m| 2.49 to 2.68 Br |m| 0.00 to 0.10
↑ z2 xz yz x2-y2 xy, ↓ xz xy     0.1334                    2.13      O |m| 0.08 to 0.14 Fe |m| 3.23 to 3.65 Co |m| 2.49 to 2.68 Br |m| 0.00 to 0.10
↑ z2 xz yz x2-y2 xy, ↓ xz yz     0.1387                    2.13      O |m| 0.08 to 0.14 Fe |m| 3.23 to 3.65 Co |m| 2.49 to 2.69 Br |m| 0.00 to 0.10
↑ z2 xz yz x2-y2 xy, ↓ z2 xy     0.5598                    2.09      O |m| 0.08 to 0.13 Fe |m| 3.20 to 3.65 Co |m| 2.53 to 2.77

U-ramping in r²SCAN+U, polymorph S526
share of U  E (eV)         gap (eV)
0           -133477.46732  0.171
0.1         -133476.65619  0.465
0.2         -133475.88333  0.744
0.4         -133474.43132  1.206
0.6         -133473.09327  1.601
0.8         -133471.86254  2.027
1           -133470.73016  2.482

The routes to the ground state at that U, polymorph S526. Each is named for its start, which the run is free to leave. The fillings tried have the nominal charge's count of electrons, or one within an electron of it. Where none of them beat the state that the search began with, an element's lowest filling is that state's
route                          E (eV)         gap (eV)  moments (μB)
lowest of all                  -133470.82291  2.503     Fe +3.29,-3.65,+3.65,-3.21,+3.65 Co +2.71,+2.71,-2.48,-2.71,+2.71
each element's lowest filling  -133470.7338   2.477     O +0.14,+0.08,+0.13 Fe +3.31,+3.65,+3.65,+3.23,+3.65 Co +2.71,+2.71,+2.49,+2.71,+2.71
Our code's search              -133470.82291  2.503     Fe +3.29,-3.65,+3.65,-3.21,+3.65 Co +2.71,+2.71,-2.48,-2.71,+2.71
U-ramping                      -133470.73016  2.482     O +0.14,+0.08,+0.13 Fe +3.31,+3.65,+3.65,+3.23,+3.65 Co +2.71,+2.71,+2.49,+2.71,+2.71

Unlike fillings after relaxation of the cell and atoms in r²SCAN+U+D4, polymorph S526. The spin orders are calculated on filling 1
state      atoms  volume (Å³ an atom)  space group  E (eV)         gap (eV)  moments (μB)
filling 1  42     24.627               P1           -133475.59764  2.929     O +0.12,+0.06,+0.11 Fe +3.32,+3.67,+3.67,+3.26,+3.67 Co +2.73,+2.73,+2.52,+2.73,+2.72
filling 2  42     24.616               P1           -133475.5772   2.898     O +0.12,+0.06,+0.11 Fe +3.32,+3.67,+3.67,+3.26,+3.67 Co +2.73,+2.73,+2.52,+2.73,+2.72
filling 3  42     24.631               P1           -133475.59417  2.919     O +0.12,+0.06,+0.11 Fe +3.32,+3.67,+3.67,+3.26,+3.67 Co +2.72,+2.73,+2.52,+2.73,+2.72

The primitive cell to which the supercells and wavevectors below refer, and its spins, polymorph S526
a =   6.5001   0.0330   0.0153  (Å; length 6.500)
b =  -3.2102   5.6713  -0.0288  (Å; length 6.517)
c =  -0.5722  -3.5046  27.9895  (Å; length 28.214)
element  fractional position   moment (μB)
Fe       0.0065 0.0500 0.0126  +3.32
Fe       0.3752 0.7876 0.4871  +3.67
Fe       0.7974 0.5960 0.7104  +3.67
Fe       0.5265 0.1968 0.9625  +3.26
Fe       0.9574 0.3164 0.2633  +3.67
Co       0.4646 0.9298 0.7106  +2.73
Co       0.2899 0.9829 0.2635  +2.73
Co       0.4505 0.8869 0.0319  +2.52
Co       0.7081 0.4544 0.4871  +2.73
Co       0.1305 0.2620 0.7101  +2.72

Collinear spin orders in r²SCAN+U, polymorph S526: the lowest 14 of 38, each against parallel spins in its own supercell (rows of the matrix on the primitive cell)
supercell    spins                 above parallel (meV a primitive cell)  gap (eV)
100/010/001  uuddddddud            -70.476                                2.96
100/010/001  udddududdd            -68.591                                2.96
101/011/002  uuddudddududddddudud  -67.717                                2.98
101/011/002  uudduuddddududdduduu  -65.769                                3.03
100/010/001  uudddddddd            -65.712                                2.96
101/011/002  uuddudddddududdduduu  -65.344                                3.03
101/011/002  uuddudddddududddudud  -65.275                                3.03
101/011/002  uuddudududududddudud  -62.630                                2.95
100/010/001  uuddududuu            -62.488                                2.96
100/010/001  uudduudddu            -55.386                                2.94
100/011/002  udduuudududdudddudud  -53.462                                3.04
101/010/002  uuuuudddudddddduduuu  -34.456                                2.95
101/011/002  uuduuuuudddduddduduu  -32.942                                2.95
100/010/001  uduududddu            -31.613                                2.90

The order that is called the lowest from here on, polymorph S526
uuddddddud in 100/010/001

The lowest order after its own relaxation in r²SCAN+U+D4, polymorph S526
state         atoms  volume (Å³ an atom)  space group  E (eV)         gap (eV)  moments (μB)
lowest order  42     24.625               P1           -133475.67338  2.998     Fe +3.29,+3.67,-3.67,-3.25,-3.67 Co -2.72,-2.73,-2.50,+2.72,-2.72



Our DFT code, the lowest of the runs with spin–orbit coupling, polymorph S526. Fully relativistic potentials give this energy a zero of its own.
r²SCAN+U gives a shell that isn't half full too little orbital moment, in an f shell by several times, so its orbital and total moments here are unreliable
Magnetization: |M| = 12.9902 μB,  M = (-0.0006, -12.9902, +0.0005) μB
E sigma→0 (E₀):  -133364.677928 eV
--- Hubbard shell moments (per corrected site; Tr N in electrons; μ in μ_B) ---
  shell 0 (Fe): Tr N=6.2442  μ_S=(+0.0000, +3.6951, +0.0000)  μ_L=(-0.0009, +0.0341, +0.0010)  μ=(-0.0009, +3.7292, +0.0011)
  shell 1 (Fe): Tr N=6.2511  μ_S=(+0.0000, +3.7309, +0.0000)  μ_L=(+0.0008, +0.0388, +0.0029)  μ=(+0.0008, +3.7696, +0.0030)
  shell 2 (Fe): Tr N=6.2535  μ_S=(-0.0003, -3.7294, -0.0001)  μ_L=(-0.0131, -0.0530, -0.0057)  μ=(-0.0133, -3.7823, -0.0058)
  shell 3 (Fe): Tr N=6.2556  μ_S=(-0.0002, -3.6817, -0.0001)  μ_L=(-0.0105, -0.0618, -0.0080)  μ=(-0.0106, -3.7436, -0.0082)
  shell 4 (Fe): Tr N=6.2521  μ_S=(-0.0002, -3.7300, +0.0001)  μ_L=(-0.0120, -0.0528, +0.0051)  μ=(-0.0122, -3.7828, +0.0052)
  (the other shells' lines are left out)

Our DFT code, high-frequency dielectric response in HSE06, polymorph S526
The run left the spins that it started with, so it sets no share of exact exchange, and the final method is HSE06+D4.

On the structure relaxed in HSE06+D4, polymorph S526 (42 atoms, P1, 23.866 Å³ an atom). The gaps are between the points of a coarse k-mesh, and so are upper limits
method and order          E (eV)         gap (eV)  net moment (μB)  moments (μB)
HSE06+D4, lowest order    -133199.04059  2.631     -13.0            Fe +3.23,+3.63,-3.63,-3.21,-3.63 Co -2.67,-2.67,-2.45,+2.67,-2.67 Br |m| 0.00 to 0.11
HSE06+D4, parallel spins  -133198.91328  2.564     35.0             O +0.16,+0.09,+0.15 Fe +3.26,+3.63,+3.63,+3.22,+3.63 Co +2.68,+2.67,+2.47,+2.67,+2.67 Br |m| 0.00 to 0.11

The lowest order's own cell after that relaxation, and its moments over 0.3 μB, polymorph S526
a =   6.4519   0.0345   0.0265  (Å; length 6.452)
b =  -3.1848   5.6180  -0.0462  (Å; length 6.458)
c =  -0.5192  -3.5324  27.5893  (Å; length 27.819)
element  fractional position   moment (μB)
Fe       0.9932 0.0340 0.0124  +3.23
Fe       0.3762 0.7878 0.4876  +3.63
Fe       0.7984 0.6026 0.7100  -3.63
Fe       0.5163 0.1960 0.9641  -3.21
Fe       0.9615 0.3136 0.2643  -3.63
Co       0.4654 0.9358 0.7101  -2.67
Co       0.2943 0.9805 0.2644  -2.67
Co       0.4445 0.8851 0.0309  -2.45
Co       0.7093 0.4549 0.4876  +2.67
Co       0.1317 0.2688 0.7096  -2.67

### Limits

An order is the lowest only among the collinear ones that were tried, and on the one state of the open shells that they started from. Any temperature is for classical spins with fitted couplings. For an open f shell that isn't half filled, those leave out the shell's large anisotropy, and the temperature is no prediction.

## Charges and bonding of Zn5Fe5Co5Br24O3 in polymorph S526

It is one ordered structure, in space group P1.

Bader's analysis divides space at the surfaces across which the electron density has no gradient, so that each nucleus has a basin. The basins were found in the density of all electrons, rebuilt from the projector-augmented waves, with the weights of Yu and Trinkle in critic2. The smooth valence density was then added up in them, since a grid can't resolve the cusps at the nuclei.

The cell has 42 atoms, and these vectors in Å, which fix the axes x, y and z and all fractional coordinates: a₁ = (6.4403, 0.0000, 0.0000); a₂ = (-3.2092, 5.6287, 0.0000); a₃ = (-0.6148, -3.3627, 27.5338). The density is that of r²SCAN+rVV10 in VASP at 600 eV, on a 3×3×1 mesh of k-points, and is tabulated on a grid of 108×108×480 points. A Hubbard U − J of 2.1 eV on the d shell of Fe and 2.3 eV on the d shell of Co is added, as calculated in VASP for this composition, chosen within the range tried to match HSE06's moment, and the structure is kept as it was relaxed, without a U and with the relaxation's own spins. The spins are in the lowest collinear order that was found for a cell of 42 atoms, with opposed sublattices.

```
       N       E                     dE             d eps       ncg     rms          rms(c)
DAV:   1     0.103801024732E+05    0.10380E+05   -0.15947E+05  6345   0.318E+03
DAV:   2     0.287092670479E+04   -0.75092E+04   -0.70194E+04  6585   0.126E+03
DAV:   3     0.234253505757E+03   -0.26367E+04   -0.24999E+04  9360   0.884E+02
DAV:   4    -0.451446390854E+03   -0.68570E+03   -0.62375E+03 10035   0.561E+02
DAV:   5    -0.612941580330E+03   -0.16150E+03   -0.15328E+03 10095   0.364E+02
DAV:   6    -0.656954213387E+03   -0.44013E+02   -0.42805E+02 10200   0.176E+02    0.576E+01
DAV:   7    -0.537266174975E+03    0.11969E+03   -0.47728E+02 10020   0.269E+02    0.435E+01
DAV:   8    -0.539059038057E+03   -0.17929E+01   -0.14965E+02  9420   0.210E+02    0.495E+01
DAV:   9    -0.538877423026E+03    0.18162E+00   -0.86879E+01  9720   0.111E+02    0.474E+01
DAV:  10    -0.538201425069E+03    0.67600E+00   -0.67602E+01  9810   0.695E+01    0.256E+01
DAV:  11    -0.539053876935E+03   -0.85245E+00   -0.56336E+00  9930   0.372E+01    0.219E+01
DAV:  12    -0.539759389132E+03   -0.70551E+00   -0.35176E+00  9750   0.296E+01    0.227E+01
DAV:  13    -0.540469106911E+03   -0.70972E+00   -0.56795E+00  8460   0.463E+01    0.172E+01
DAV:  14    -0.541191304424E+03   -0.72220E+00   -0.27440E+00  9630   0.182E+01    0.169E+01
DAV:  15    -0.541987483880E+03   -0.79618E+00   -0.11744E+00  9735   0.184E+01    0.149E+01
DAV:  16    -0.542572780940E+03   -0.58530E+00   -0.10301E+00  9765   0.157E+01    0.140E+01
DAV:  17    -0.543281378500E+03   -0.70860E+00   -0.68379E-01 10200   0.832E+00    0.133E+01
DAV:  18    -0.544832309751E+03   -0.15509E+01   -0.36269E+00  9555   0.493E+01    0.741E+00
DAV:  19    -0.544824346974E+03    0.79628E-02   -0.31653E+00 10050   0.367E+01    0.502E+00
DAV:  20    -0.545612033207E+03   -0.78769E+00   -0.77819E-01 10140   0.183E+01    0.308E+00
DAV:  21    -0.545642837865E+03   -0.30805E-01   -0.30099E-01 10200   0.982E+00    0.251E+00
DAV:  22    -0.545771049089E+03   -0.12821E+00   -0.15562E-01 10050   0.107E+01    0.155E+00
DAV:  23    -0.545812112370E+03   -0.41063E-01   -0.11085E-01 10185   0.624E+00    0.106E+00
DAV:  24    -0.545830407066E+03   -0.18295E-01   -0.47894E-02 10185   0.427E+00    0.860E-01
DAV:  25    -0.545848077708E+03   -0.17671E-01   -0.31997E-02 10020   0.465E+00    0.613E-01
DAV:  26    -0.545858708494E+03   -0.10631E-01   -0.29144E-02 10200   0.380E+00    0.519E-01
DAV:  27    -0.545865858367E+03   -0.71499E-02   -0.16337E-02  9990   0.309E+00    0.443E-01
DAV:  28    -0.545873274055E+03   -0.74157E-02   -0.14347E-02 10200   0.195E+00    0.400E-01
DAV:  29    -0.545882312455E+03   -0.90384E-02   -0.19165E-02 10065   0.260E+00    0.353E-01
DAV:  30    -0.545889177964E+03   -0.68655E-02   -0.18364E-02 10170   0.232E+00    0.307E-01
DAV:  31    -0.545894717745E+03   -0.55398E-02   -0.15702E-02 10155   0.216E+00    0.268E-01
DAV:  32    -0.545900376520E+03   -0.56588E-02   -0.23162E-02 10110   0.246E+00    0.245E-01
DAV:  33    -0.545903284786E+03   -0.29083E-02   -0.86803E-03  9930   0.106E+00    0.209E-01
DAV:  34    -0.545905926500E+03   -0.26417E-02   -0.87392E-03  9540   0.144E+00    0.175E-01
DAV:  35    -0.545907968766E+03   -0.20423E-02   -0.66050E-03 10020   0.105E+00    0.157E-01
DAV:  36    -0.545909788005E+03   -0.18192E-02   -0.51562E-03  9015   0.972E-01    0.135E-01
DAV:  37    -0.545911294081E+03   -0.15061E-02   -0.49711E-03  9495   0.884E-01    0.127E-01
DAV:  38    -0.545912472671E+03   -0.11786E-02   -0.37656E-03  9435   0.762E-01    0.117E-01
DAV:  39    -0.545913741322E+03   -0.12687E-02   -0.48489E-03  9165   0.837E-01    0.112E-01
DAV:  40    -0.545914800609E+03   -0.10593E-02   -0.39723E-03  9120   0.742E-01    0.106E-01
DAV:  41    -0.545915865840E+03   -0.10652E-02   -0.45661E-03  9345   0.820E-01    0.100E-01
DAV:  42    -0.545916999777E+03   -0.11339E-02   -0.59777E-03  9465   0.916E-01    0.992E-02
DAV:  43    -0.545917697033E+03   -0.69726E-03   -0.21226E-03  9300   0.483E-01    0.925E-02
DAV:  44    -0.545917957476E+03   -0.26044E-03   -0.64037E-04  8955   0.265E-01    0.912E-02
DAV:  45    -0.545917628759E+03    0.32872E-03   -0.38264E-04  6660   0.259E-01    0.946E-02
DAV:  46    -0.545918773904E+03   -0.11451E-02   -0.58083E-03  8355   0.103E+00    0.984E-02
DAV:  47    -0.545919628207E+03   -0.85430E-03   -0.35828E-03  9285   0.636E-01    0.101E-01
DAV:  48    -0.545919942407E+03   -0.31420E-03   -0.53183E-04  8445   0.263E-01    0.984E-02
DAV:  49    -0.545921695284E+03   -0.17529E-02   -0.16778E-02  9390   0.161E+00    0.110E-01
DAV:  50    -0.545921411030E+03    0.28425E-03   -0.28986E-03  9240   0.592E-01    0.926E-02
DAV:  51    -0.545920992247E+03    0.41878E-03   -0.53570E-04  7200   0.286E-01    0.953E-02
DAV:  52    -0.545920737480E+03    0.25477E-03   -0.26824E-04  6690   0.216E-01    0.965E-02
DAV:  53    -0.545920615547E+03    0.12193E-03   -0.55604E-04  8730   0.546E-01    0.117E-01
DAV:  54    -0.545919882115E+03    0.73343E-03   -0.17445E-03  8850   0.558E-01    0.113E-01
DAV:  55    -0.545919918835E+03   -0.36720E-04   -0.12871E-04  6885   0.148E-01    0.113E-01
DAV:  56    -0.545919978589E+03   -0.59754E-04   -0.38832E-05  5130   0.571E-02    0.113E-01
DAV:  57    -0.545920021811E+03   -0.43222E-04   -0.14100E-03  8400   0.859E-01    0.908E-02
DAV:  58    -0.545920020548E+03    0.12633E-05   -0.38621E-04  8295   0.125E-01    0.897E-02
DAV:  59    -0.545919584718E+03    0.43583E-03   -0.52207E-04  7140   0.291E-01    0.921E-02
DAV:  60    -0.545918507793E+03    0.10769E-02   -0.34064E-03  9045   0.754E-01    0.957E-02
DAV:  61    -0.545918679025E+03   -0.17123E-03   -0.35461E-04  8970   0.112E-01    0.929E-02
DAV:  62    -0.545919124957E+03   -0.44593E-03   -0.48096E-04  6960   0.314E-01    0.903E-02
DAV:  63    -0.545919147593E+03   -0.22635E-04   -0.32197E-04  7995   0.309E-01    0.983E-02
DAV:  64    -0.545919251269E+03   -0.10368E-03   -0.45442E-04  8085   0.333E-01    0.109E-01
DAV:  65    -0.545919277669E+03   -0.26401E-04   -0.10511E-04  6570   0.580E-02    0.108E-01
DAV:  66    -0.545919454908E+03   -0.17724E-03   -0.84581E-05  4365   0.134E-01    0.106E-01
DAV:  67    -0.545919114288E+03    0.34062E-03   -0.56610E-04  8370   0.350E-01    0.989E-02
DAV:  68    -0.545918486170E+03    0.62812E-03   -0.12991E-03  9525   0.475E-01    0.110E-01
DAV:  69    -0.545917592107E+03    0.89406E-03   -0.28782E-03  9090   0.655E-01    0.138E-01
DAV:  70    -0.545917191716E+03    0.40039E-03   -0.14760E-03 10005   0.472E-01    0.198E-01
DAV:  71    -0.545918112645E+03   -0.92093E-03   -0.55264E-03  9495   0.118E+00    0.226E-01
DAV:  72    -0.545919529043E+03   -0.14164E-02   -0.12223E-02  9750   0.135E+00    0.235E-01
DAV:  73    -0.545920058668E+03   -0.52962E-03   -0.11237E-03  9765   0.179E-01    0.243E-01
DAV:  74    -0.545920465009E+03   -0.40634E-03   -0.78078E-04  8220   0.348E-01    0.237E-01
DAV:  75    -0.545920866753E+03   -0.40174E-03   -0.80235E-04  8505   0.334E-01    0.232E-01
DAV:  76    -0.545921350435E+03   -0.48368E-03   -0.84242E-04  8835   0.375E-01    0.224E-01
DAV:  77    -0.545922481646E+03   -0.11312E-02   -0.52198E-03  9270   0.918E-01    0.214E-01
DAV:  78    -0.545922698568E+03   -0.21692E-03   -0.55961E-04  9435   0.123E-01    0.221E-01
DAV:  79    -0.545922653437E+03    0.45131E-04   -0.41452E-05  5910   0.536E-02    0.222E-01
DAV:  80    -0.545922658323E+03   -0.48859E-05   -0.86908E-06  4380   0.408E-02
   1 F= -.54592266E+03 E0= -.54592266E+03  d E =-.123274E-23  mag=   -13.0010
```

This is critic2's table, with the atoms in order of atomic number. Volumes are in bohr³, each of 0.14818 Å³. The last column has the valence electrons in each basin, and the columns cp, ncp and mult, which label the sites, aren't used. Nor are Pop and Lap, the sums of the whole density and its Laplacian, which the cusps spoil.

```
* Integrated atomic properties
# Integrable properties 1 to 4
# Id   cp   ncp   Name  Z   mult     Volume            Pop             Lap          electrons
  1    1    1      O    8   --   8.94154202E+01  9.32227794E+00  4.05637399E-01  7.28968109E+00
  2    2    2      O    8   --   9.99106158E+01  9.27797799E+00  4.58021852E-01  7.26300503E+00
  3    3    3      O    8   --   8.99637216E+01  9.28751741E+00  5.44793759E-01  7.30640740E+00
  4    4    4      Fe   26  --   8.32918342E+01  2.45919159E+01 -9.93154323E-01  1.46703506E+01
  5    5    5      Fe   26  --   7.71960657E+01  2.45957106E+01 -6.99516579E-01  1.47702474E+01
  6    6    6      Fe   26  --   7.71398598E+01  2.98035284E+01 -1.25070664E+00  1.47690008E+01
  7    7    7      Fe   26  --   7.43786629E+01  2.40210050E+01  7.83457664E-01  1.46192903E+01
  8    8    8      Fe   26  --   7.72155734E+01  2.46990481E+01 -4.99873641E-01  1.47688613E+01
  9    9    9      Co   27  --   7.58850675E+01  2.96036401E+01 -4.20938030E+00  1.58613817E+01
  10   10   10     Co   27  --   7.59699258E+01  2.62027914E+01 -2.67562687E-01  1.58613656E+01
  11   11   11     Co   27  --   8.06664431E+01  2.67390527E+01 -5.88434568E-01  1.58857533E+01
  12   12   12     Co   27  --   7.59342370E+01  2.55067758E+01 -3.84006965E-01  1.58591931E+01
  13   13   13     Co   27  --   7.57725478E+01  3.12643921E+01 -2.16207785E+00  1.58622897E+01
  14   14   14     Zn   30  --   7.70851766E+01  2.82720623E+01  1.41253934E+00  1.08457658E+01
  15   15   15     Zn   30  --   7.66653050E+01  2.85319162E+01 -6.43768987E-01  1.09255273E+01
  16   16   16     Zn   30  --   8.36036789E+01  3.00404442E+01 -7.79093445E+00  1.09247854E+01
  17   17   17     Zn   30  --   8.43747892E+01  2.78774542E+01 -5.73577323E-01  1.09198057E+01
  18   18   18     Zn   30  --   7.66608184E+01  2.81770670E+01 -3.92521531E-01  1.09266514E+01
  19   19   19     Br   35  --   2.14299466E+02  3.49634636E+01  9.39514110E-02  7.57359582E+00
  20   20   20     Br   35  --   2.11734462E+02  3.80132052E+01 -8.70136507E-01  7.58599118E+00
  21   21   21     Br   35  --   2.12644745E+02  3.47578746E+01 -2.07255780E-02  7.57121941E+00
  22   22   22     Br   35  --   2.21766418E+02  3.44005559E+01  3.00912497E+00  7.58499159E+00
  23   23   23     Br   35  --   2.44374544E+02  3.45439319E+01  2.16464307E-01  7.57293198E+00
  24   24   24     Br   35  --   2.24625468E+02  3.58877480E+01 -6.24096843E+00  7.55186551E+00
  25   25   25     Br   35  --   2.17291034E+02  3.46112484E+01  1.68197154E-01  7.57411707E+00
  26   26   26     Br   35  --   2.14287384E+02  3.41346871E+01  1.15682491E-01  7.57335679E+00
  27   27   27     Br   35  --   2.14269659E+02  3.40998396E+01 -4.46218332E-01  7.57208412E+00
  28   28   28     Br   35  --   2.11339694E+02  3.58918526E+01  1.79944155E+00  7.58262340E+00
  29   29   29     Br   35  --   2.12655856E+02  3.44025736E+01  8.61838819E-01  7.57458767E+00
  30   30   30     Br   35  --   2.22183872E+02  3.95338237E+01  7.68371573E-01  7.58358014E+00
  31   31   31     Br   35  --   2.38395153E+02  3.63734919E+01  7.94685240E-01  7.48090164E+00
  32   32   32     Br   35  --   2.28938550E+02  3.41725739E+01  8.50732620E+00  7.57780269E+00
  33   33   33     Br   35  --   2.17207337E+02  3.42382769E+01  4.05617291E-01  7.56945929E+00
  34   34   34     Br   35  --   2.14279588E+02  3.46200185E+01  2.60221457E-01  7.57337819E+00
  35   35   35     Br   35  --   2.14465348E+02  3.42437809E+01  7.23399501E-01  7.57649176E+00
  36   36   36     Br   35  --   2.11903133E+02  3.85882907E+01 -3.05271164E-01  7.58520571E+00
  37   37   37     Br   35  --   2.12778168E+02  3.41510972E+01  4.25720531E-01  7.57542768E+00
  38   38   38     Br   35  --   2.23333210E+02  3.45774716E+01  2.55877252E+00  7.58142059E+00
  39   39   39     Br   35  --   2.42535091E+02  3.42460372E+01 -2.21941095E+00  7.55863514E+00
  40   40   40     Br   35  --   2.25135494E+02  3.52505466E+01  5.21965404E+00  7.53538329E+00
  41   41   41     Br   35  --   2.19915447E+02  3.46932623E+01  6.24374927E-01  7.58033307E+00
  42   42   42     Br   35  --   2.14053746E+02  3.43361815E+01  4.00952815E-01  7.57525160E+00
------------------------------------------------------------------------------------------------
  Sum                            6.73554261E+03  1.28254641E+03  2.25297558E-12  4.10999998E+02
```

critic2 took 10.4 s, reading the grids included, with 16 threads (AMD EPYC).

The basins hold 411.000 of the cell's 411 valence electrons, and fill 998.10 of its 998.10 Å³. An atom's charge is the valence count that the calculation gives it, less the electrons N in its basin. Its radius is that of a sphere of the basin's volume.

The moments are sums of VASP's spin density in soft-edged spheres round the atoms, as large as can be without overlapping (radii O 0.83 Å, Fe 0.83 Å, Co 0.90 Å). They miss the spin between the spheres, so they can lie below VASP's projected moments.

| Site | Atoms | Fractional position | Valence | N | Charge (e) | Volume (Å³) | Radius (Å) | Moment in a sphere (μB) |
| --- | --- | --- | --- | --- | --- | --- | --- | --- |
| Zn1 | 1 | 0.027 0.646 0.951 | 12 | 10.846 | +1.154 | 11.42 | 1.40 | -0.01 |
| Zn2 | 1 | 0.620 0.653 0.262 | 12 | 10.925 | +1.075 | 11.36 | 1.39 | 0.00 |
| Zn3 | 1 | 0.831 0.529 0.058 | 12 | 10.925 | +1.075 | 12.39 | 1.44 | 0.00 |
| Zn4 | 1 | 0.607 0.767 0.922 | 12 | 10.920 | +1.080 | 12.50 | 1.44 | 0.00 |
| Zn5 | 1 | 0.047 0.125 0.487 | 12 | 10.927 | +1.073 | 11.36 | 1.39 | 0.00 |
| Fe1 | 1 | 0.032 0.083 0.013 | 16 | 14.670 | +1.330 | 12.34 | 1.43 | +3.17 |
| Fe2 | 1 | 0.380 0.791 0.488 | 16 | 14.770 | +1.230 | 11.44 | 1.40 | +3.20 |
| Fe3 | 1 | 0.798 0.593 0.711 | 16 | 14.769 | +1.231 | 11.43 | 1.40 | -3.20 |
| Fe4 | 1 | 0.549 0.169 0.968 | 16 | 14.619 | +1.381 | 11.02 | 1.38 | -3.29 |
| Fe5 | 1 | 0.953 0.318 0.262 | 16 | 14.769 | +1.231 | 11.44 | 1.40 | -3.20 |
| Co1 | 1 | 0.465 0.927 0.710 | 17 | 15.861 | +1.139 | 11.24 | 1.39 | -2.52 |
| Co2 | 1 | 0.286 0.984 0.262 | 17 | 15.861 | +1.139 | 11.26 | 1.39 | -2.52 |
| Co3 | 1 | 0.471 0.898 0.032 | 17 | 15.886 | +1.114 | 11.95 | 1.42 | -2.40 |
| Co4 | 1 | 0.712 0.458 0.488 | 17 | 15.859 | +1.141 | 11.25 | 1.39 | +2.51 |
| Co5 | 1 | 0.131 0.259 0.710 | 17 | 15.862 | +1.138 | 11.23 | 1.39 | -2.52 |
| Br1 | 1 | 0.361 0.425 0.434 | 7 | 7.574 | -0.574 | 31.76 | 1.96 | +0.06 |
| Br2 | 1 | 0.442 0.563 0.658 | 7 | 7.586 | -0.586 | 31.38 | 1.96 | -0.09 |
| Br3 | 1 | 0.064 0.488 0.540 | 7 | 7.571 | -0.571 | 31.51 | 1.96 | +0.06 |
| Br4 | 1 | 0.154 0.623 0.763 | 7 | 7.585 | -0.585 | 32.86 | 1.99 | -0.09 |
| Br5 | 1 | 0.520 0.033 0.879 | 7 | 7.573 | -0.573 | 36.21 | 2.05 | -0.04 |
| Br6 | 1 | 0.880 0.901 0.091 | 7 | 7.552 | -0.552 | 33.29 | 2.00 | +0.01 |
| Br7 | 1 | 0.265 0.286 0.210 | 7 | 7.574 | -0.574 | 32.20 | 1.97 | -0.06 |
| Br8 | 1 | 0.975 0.015 0.315 | 7 | 7.573 | -0.573 | 31.75 | 1.96 | -0.06 |
| Br9 | 1 | 0.692 0.096 0.434 | 7 | 7.572 | -0.572 | 31.75 | 1.96 | +0.06 |
| Br10 | 1 | 0.777 0.225 0.658 | 7 | 7.583 | -0.583 | 31.32 | 1.96 | -0.09 |
| Br11 | 1 | 0.403 0.160 0.540 | 7 | 7.575 | -0.575 | 31.51 | 1.96 | +0.06 |
| Br12 | 1 | 0.482 0.288 0.763 | 7 | 7.584 | -0.584 | 32.92 | 1.99 | -0.09 |
| Br13 | 1 | 0.873 0.696 0.876 | 7 | 7.481 | -0.481 | 35.33 | 2.04 | 0.00 |
| Br14 | 1 | 0.210 0.511 0.066 | 7 | 7.578 | -0.578 | 33.93 | 2.01 | 0.00 |
| Br15 | 1 | 0.595 0.950 0.210 | 7 | 7.569 | -0.569 | 32.19 | 1.97 | -0.06 |
| Br16 | 1 | 0.308 0.687 0.316 | 7 | 7.573 | -0.573 | 31.75 | 1.96 | -0.06 |
| Br17 | 1 | 0.023 0.758 0.435 | 7 | 7.577 | -0.577 | 31.78 | 1.96 | +0.06 |
| Br18 | 1 | 0.112 0.897 0.658 | 7 | 7.585 | -0.585 | 31.40 | 1.96 | -0.09 |
| Br19 | 1 | 0.733 0.820 0.541 | 7 | 7.575 | -0.575 | 31.53 | 1.96 | +0.06 |
| Br20 | 1 | 0.819 0.963 0.763 | 7 | 7.581 | -0.581 | 33.09 | 1.99 | -0.09 |
| Br21 | 1 | 0.218 0.405 0.928 | 7 | 7.559 | -0.559 | 35.94 | 2.05 | 0.00 |
| Br22 | 1 | 0.546 0.210 0.098 | 7 | 7.535 | -0.535 | 33.36 | 2.00 | -0.02 |
| Br23 | 1 | 0.938 0.624 0.209 | 7 | 7.580 | -0.580 | 32.59 | 1.98 | -0.06 |
| Br24 | 1 | 0.639 0.348 0.315 | 7 | 7.575 | -0.575 | 31.72 | 1.96 | -0.06 |
| O1 | 1 | 0.711 0.973 0.984 | 6 | 7.290 | -1.290 | 13.25 | 1.47 | -0.05 |
| O2 | 1 | 0.761 0.483 0.989 | 6 | 7.263 | -1.263 | 14.81 | 1.52 | -0.11 |
| O3 | 1 | 0.235 0.953 0.990 | 6 | 7.306 | -1.306 | 13.33 | 1.47 | -0.05 |

For an error bar the charges were found again in r²SCAN+U with lighter settings: 500 eV, a 2×2×1 mesh, a grid of 90×90×384 points and no rVV10.

```
* Integrated atomic properties
# Integrable properties 1 to 4
# Id   cp   ncp   Name  Z   mult     Volume            Pop             Lap          electrons
  1    1    1      O    8   --   8.94691548E+01  9.25964479E+00  4.55122978E-01  7.28985453E+00
  2    2    2      O    8   --   9.99385622E+01  9.24574476E+00  3.91636154E-01  7.26102007E+00
  3    3    3      O    8   --   9.01236864E+01  9.28668006E+00 -3.07391395E-01  7.30735081E+00
  4    4    4      Fe   26  --   8.31720049E+01  2.39291366E+01  4.55462482E-01  1.46678664E+01
  5    5    5      Fe   26  --   7.70595188E+01  2.65456716E+01 -4.61623085E+00  1.47613869E+01
  6    6    6      Fe   26  --   7.70795188E+01  2.39480095E+01  5.39134028E-01  1.47616350E+01
  7    7    7      Fe   26  --   7.42974360E+01  2.35949686E+01 -7.13478986E-01  1.46203190E+01
  8    8    8      Fe   26  --   7.71280214E+01  2.45847732E+01 -1.62962212E+00  1.47613598E+01
  9    9    9      Co   27  --   7.57781676E+01  2.49239984E+01 -1.19234568E+00  1.58535503E+01
  10   10   10     Co   27  --   7.58885371E+01  2.54996716E+01 -2.24632407E+00  1.58509276E+01
  11   11   11     Co   27  --   8.04548055E+01  2.48086116E+01 -2.42844302E+00  1.58798846E+01
  12   12   12     Co   27  --   7.58289223E+01  2.77587087E+01 -2.27800215E+00  1.58510208E+01
  13   13   13     Co   27  --   7.56796143E+01  2.47538648E+01  4.74194776E-02  1.58546583E+01
  14   14   14     Zn   30  --   7.70461146E+01  2.84785395E+01 -1.13407539E+00  1.08447853E+01
  15   15   15     Zn   30  --   7.67516029E+01  3.04990037E+01 -2.88670717E+00  1.09242977E+01
  16   16   16     Zn   30  --   8.36701627E+01  2.77459292E+01  1.50936239E+01  1.09245783E+01
  17   17   17     Zn   30  --   8.45233366E+01  2.85475069E+01  7.21600037E-01  1.09196922E+01
  18   18   18     Zn   30  --   7.67218677E+01  3.14113108E+01 -3.27741197E+00  1.09239076E+01
  19   19   19     Br   35  --   2.14340650E+02  3.43264838E+01  4.05405462E+00  7.57836391E+00
  20   20   20     Br   35  --   2.11794261E+02  3.46147801E+01  5.24238178E-01  7.59035991E+00
  21   21   21     Br   35  --   2.12965459E+02  3.42961732E+01  1.81141536E+00  7.57867959E+00
  22   22   22     Br   35  --   2.21882333E+02  4.22189222E+01 -1.00661980E+00  7.58942871E+00
  23   23   23     Br   35  --   2.44111058E+02  3.58290677E+01 -4.36130341E-01  7.57448373E+00
  24   24   24     Br   35  --   2.24542082E+02  4.32917538E+01 -1.60155867E+01  7.55328820E+00
  25   25   25     Br   35  --   2.17200343E+02  3.42738697E+01  2.07816753E+00  7.57489171E+00
  26   26   26     Br   35  --   2.14409220E+02  3.42629633E+01  1.40517332E+00  7.57818671E+00
  27   27   27     Br   35  --   2.14543069E+02  3.41208289E+01  5.58408655E+00  7.57833298E+00
  28   28   28     Br   35  --   2.11432405E+02  3.49907884E+01  7.48420345E-01  7.58673873E+00
  29   29   29     Br   35  --   2.12424614E+02  3.41240433E+01  4.51032152E-01  7.57410502E+00
  30   30   30     Br   35  --   2.22264318E+02  3.51595240E+01 -4.06006287E+00  7.58755442E+00
  31   31   31     Br   35  --   2.38059273E+02  3.42684188E+01  5.15821668E-01  7.48043837E+00
  32   32   32     Br   35  --   2.29267919E+02  4.12233145E+01 -2.36586922E+01  7.58177427E+00
  33   33   33     Br   35  --   2.17322259E+02  3.40049550E+01 -1.78845318E-01  7.57505136E+00
  34   34   34     Br   35  --   2.14256454E+02  3.57993974E+01  1.15680166E+00  7.57601753E+00
  35   35   35     Br   35  --   2.14315178E+02  4.00120120E+01 -1.91740407E+00  7.57594191E+00
  36   36   36     Br   35  --   2.11923244E+02  3.45530300E+01 -3.03224127E-01  7.58925366E+00
  37   37   37     Br   35  --   2.12718187E+02  3.44866027E+01  1.14754269E+00  7.57746385E+00
  38   38   38     Br   35  --   2.23403454E+02  3.58729735E+01  4.57328271E+00  7.58540425E+00
  39   39   39     Br   35  --   2.42869489E+02  3.39885244E+01  1.51287455E+00  7.55924438E+00
  40   40   40     Br   35  --   2.25049378E+02  3.62964912E+01  2.70357459E+01  7.53740642E+00
  41   41   41     Br   35  --   2.19910901E+02  3.48419966E+01  2.04656954E-01  7.58295214E+00
  42   42   42     Br   35  --   2.13926028E+02  3.44213199E+01 -2.20714930E-01  7.57654795E+00
------------------------------------------------------------------------------------------------
  Sum                            6.73554261E+03  1.28610001E+03  4.19991819E-12  4.11000005E+02
```

critic2 took 10.9 s, reading the grids included, with 16 threads (Intel(R) Xeon(R) Processor).

Then they were found with those settings in the hybrid HSE06, with no U.

```
       N       E                     dE             d eps       ncg     rms          rms(c)
DAV:   1    -0.229853437302E+03   -0.22985E+03   -0.42733E+00  7024   0.373E+01    0.113E+00
DAV:   2    -0.230011954699E+03   -0.15852E+00   -0.14928E+00  7328   0.891E+00    0.108E+00
DAV:   3    -0.230012382101E+03   -0.42740E-03   -0.12352E-01  7024   0.520E+00    0.729E-01
DAV:   4    -0.230010393600E+03    0.19885E-02   -0.38157E-02  6504   0.269E+00    0.548E-01
DAV:   5    -0.230008849005E+03    0.15446E-02   -0.13932E-02  5464   0.133E+00    0.425E-01
DAV:   6    -0.230008060573E+03    0.78843E-03   -0.44444E-03  3448   0.902E-01    0.339E-01
DAV:   7    -0.230007832856E+03    0.22772E-03   -0.43994E-03  3312   0.691E-01    0.271E-01
DAV:   8    -0.230007917998E+03   -0.85142E-04   -0.32766E-03  2976   0.623E-01    0.219E-01
DAV:   9    -0.230008137369E+03   -0.21937E-03   -0.30805E-03  2928   0.570E-01    0.178E-01
DAV:  10    -0.230008311428E+03   -0.17406E-03   -0.16687E-03  2616   0.529E-01    0.146E-01
DAV:  11    -0.230008470880E+03   -0.15945E-03   -0.12484E-03  2504   0.491E-01    0.123E-01
DAV:  12    -0.230008617776E+03   -0.14690E-03   -0.94274E-04  2336   0.479E-01    0.107E-01
DAV:  13    -0.230008770977E+03   -0.15320E-03   -0.95027E-04  2336   0.447E-01    0.959E-02
DAV:  14    -0.230008912791E+03   -0.14181E-03   -0.77649E-04  2272   0.423E-01
   1 F= -.23000891E+03 E0= -.23000891E+03  d E =-.478963E-88  mag=   -13.0000
```

```
* Integrated atomic properties
# Integrable properties 1 to 4
# Id   cp   ncp   Name  Z   mult     Volume            Pop             Lap          electrons
  1    1    1      O    8   --   8.96140687E+01  9.27107425E+00  4.70273976E-01  7.30094230E+00
  2    2    2      O    8   --   1.00392178E+02  9.25982800E+00  1.95638734E-01  7.27460807E+00
  3    3    3      O    8   --   9.02610968E+01  9.29728931E+00 -2.71766213E-01  7.31765989E+00
  4    4    4      Fe   26  --   8.32523112E+01  2.39241836E+01  3.82894819E-01  1.46629268E+01
  5    5    5      Fe   26  --   7.76562160E+01  2.65552986E+01 -4.39947591E+00  1.47708979E+01
  6    6    6      Fe   26  --   7.76910386E+01  2.39572891E+01  4.78913495E-01  1.47707676E+01
  7    7    7      Fe   26  --   7.45748497E+01  2.36086902E+01 -7.56309807E-01  1.46338955E+01
  8    8    8      Fe   26  --   7.77248366E+01  2.45941521E+01 -1.61407470E+00  1.47709847E+01
  9    9    9      Co   27  --   7.64236598E+01  2.49357279E+01 -1.19069828E+00  1.58653032E+01
  10   10   10     Co   27  --   7.65335454E+01  2.55110821E+01 -2.23806377E+00  1.58627228E+01
  11   11   11     Co   27  --   8.03666703E+01  2.47884171E+01 -2.04607997E+00  1.58598654E+01
  12   12   12     Co   27  --   7.64760287E+01  2.77702147E+01 -2.27785403E+00  1.58627444E+01
  13   13   13     Co   27  --   7.63211970E+01  2.47657937E+01  6.21317312E-02  1.58663696E+01
  14   14   14     Zn   30  --   7.60778885E+01  2.84649543E+01 -9.37557384E-01  1.08312494E+01
  15   15   15     Zn   30  --   7.60956035E+01  3.04830442E+01 -2.98174793E+00  1.09089117E+01
  16   16   16     Zn   30  --   8.26639929E+01  2.77319801E+01  1.50869997E+01  1.09111136E+01
  17   17   17     Zn   30  --   8.34484588E+01  2.85328599E+01  8.63443530E-01  1.09050901E+01
  18   18   18     Zn   30  --   7.60684416E+01  3.13955429E+01 -3.32664617E+00  1.09085631E+01
  19   19   19     Br   35  --   2.14254381E+02  3.43252998E+01  3.82062546E+00  7.57736420E+00
  20   20   20     Br   35  --   2.11495336E+02  3.46100645E+01  4.28535961E-01  7.58515296E+00
  21   21   21     Br   35  --   2.12925568E+02  3.42969168E+01  1.79137862E+00  7.57926790E+00
  22   22   22     Br   35  --   2.21584837E+02  4.22140455E+01 -1.22331457E+00  7.58398555E+00
  23   23   23     Br   35  --   2.44363049E+02  3.58332214E+01 -5.09993958E-01  7.57780684E+00
  24   24   24     Br   35  --   2.24737373E+02  4.32943302E+01 -1.51179735E+01  7.55623803E+00
  25   25   25     Br   35  --   2.17105341E+02  3.42727603E+01  2.01349755E+00  7.57423550E+00
  26   26   26     Br   35  --   2.14362947E+02  3.42634372E+01  1.40822261E+00  7.57891021E+00
  27   27   27     Br   35  --   2.14492033E+02  3.41210087E+01  5.29908705E+00  7.57837696E+00
  28   28   28     Br   35  --   2.11079503E+02  3.49848553E+01  7.25311260E-01  7.58032943E+00
  29   29   29     Br   35  --   2.12290026E+02  3.41222555E+01  5.80757044E-01  7.57232352E+00
  30   30   30     Br   35  --   2.21940127E+02  3.51540361E+01 -3.30052183E+00  7.58149479E+00
  31   31   31     Br   35  --   2.38507410E+02  3.42754221E+01  5.06685574E-01  7.48688348E+00
  32   32   32     Br   35  --   2.29490962E+02  4.12223989E+01 -2.30187441E+01  7.58130884E+00
  33   33   33     Br   35  --   2.17215399E+02  3.40037500E+01 -1.31313829E-01  7.57444505E+00
  34   34   34     Br   35  --   2.14116377E+02  3.57974473E+01  1.04320173E+00  7.57428700E+00
  35   35   35     Br   35  --   2.14211530E+02  4.00107072E+01 -1.74828746E+00  7.57464041E+00
  36   36   36     Br   35  --   2.11607291E+02  3.45478625E+01 -2.16997838E-01  7.58361128E+00
  37   37   37     Br   35  --   2.12577850E+02  3.44847070E+01  1.17342384E+00  7.57543483E+00
  38   38   38     Br   35  --   2.23037609E+02  3.58666907E+01  4.10144525E+00  7.57858508E+00
  39   39   39     Br   35  --   2.43656112E+02  3.39945267E+01  1.40834918E+00  7.56490606E+00
  40   40   40     Br   35  --   2.25087817E+02  3.62952457E+01  2.51454440E+01  7.53678525E+00
  41   41   41     Br   35  --   2.19970943E+02  3.48424963E+01  3.71305461E-01  7.58407373E+00
  42   42   42     Br   35  --   2.13790708E+02  3.44192324E+01 -5.01454055E-02  7.57494206E+00
------------------------------------------------------------------------------------------------
  Sum                            6.73554261E+03  1.28610014E+03 -1.70001513E-11  4.11000005E+02
```

The error bar is the root of the sum of the squares of the two changes in each element's mean. It covers the settings and the choice between these two functionals, and not the choice of how to divide space.

| Element | First run (e) | Lighter settings (e) | HSE06 (e) | ± |
| --- | --- | --- | --- | --- |
| Zn | +1.091 | +1.093 | +1.107 | 0.015 |
| Fe | +1.280 | +1.285 | +1.278 | 0.009 |
| Co | +1.134 | +1.142 | +1.137 | 0.010 |
| Br | -0.570 | -0.573 | -0.571 | 0.003 |
| O | -1.286 | -1.286 | -1.298 | 0.012 |

Hirshfeld's rule divides space otherwise. It shares the density at each point among the atoms in proportion to their free, neutral densities, and usually gives smaller charges. Here it was applied to the smooth valence density of the first run.

```
* Integrated atomic properties
# Integrable properties 1 to 4
# Id   cp   ncp   Name  Z   mult     Volume            Pop             Lap          electrons
  1    1    1      O    8   --   5.32572855E+01  8.35910918E+00 -2.25677826E+00  6.33138995E+00
  2    2    2      O    8   --   5.94003303E+01  8.39190052E+00 -1.97122269E+00  6.37890611E+00
  3    3    3      O    8   --   5.29639939E+01  8.30938391E+00 -2.28188012E+00  6.33336043E+00
  4    4    4      Fe   26  --   1.42050577E+02  2.56737271E+01  2.27391419E+00  1.57319204E+01
  5    5    5      Fe   26  --   1.37256740E+02  2.56850122E+01  1.62073003E+00  1.58230886E+01
  6    6    6      Fe   26  --   1.36456541E+02  3.08825807E+01  1.60703473E+00  1.58118614E+01
  7    7    7      Fe   26  --   1.30622853E+02  2.51675147E+01  2.48677716E+00  1.57453948E+01
  8    8    8      Fe   26  --   1.38112868E+02  2.57893492E+01  1.62038907E+00  1.58219248E+01
  9    9    9      Co   27  --   1.28371797E+02  3.05978881E+01  1.34935788E+00  1.68212231E+01
  10   10   10     Co   27  --   1.29671043E+02  2.72075965E+01  1.36196994E+00  1.68311685E+01
  11   11   11     Co   27  --   1.29763711E+02  2.76954329E+01  1.73466955E+00  1.68207527E+01
  12   12   12     Co   27  --   1.28923498E+02  2.65130672E+01  1.36665592E+00  1.68311690E+01
  13   13   13     Co   27  --   1.30403815E+02  3.22595831E+01  1.34389449E+00  1.68229220E+01
  14   14   14     Zn   30  --   1.17783121E+02  2.90921464E+01  1.27072922E+00  1.16619852E+01
  15   15   15     Zn   30  --   1.18802894E+02  2.93046618E+01  8.59471252E-01  1.16847924E+01
  16   16   16     Zn   30  --   1.29134694E+02  3.08076669E+01  9.07405779E-01  1.16821702E+01
  17   17   17     Zn   30  --   1.32438241E+02  2.86383535E+01  9.35535920E-01  1.16715132E+01
  18   18   18     Zn   30  --   1.18235271E+02  2.89494655E+01  8.61705153E-01  1.16861547E+01
  19   19   19     Br   35  --   1.88591328E+02  3.44817338E+01 -6.47550902E-01  7.10581581E+00
  20   20   20     Br   35  --   1.84280240E+02  3.75002720E+01 -7.26794527E-01  7.09052449E+00
  21   21   21     Br   35  --   1.86733199E+02  3.42836630E+01 -6.35348859E-01  7.11080354E+00
  22   22   22     Br   35  --   1.93670524E+02  3.38877788E+01 -7.09417210E-01  7.08957212E+00
  23   23   23     Br   35  --   2.15185353E+02  3.41157528E+01 -4.83187396E-01  7.15705429E+00
  24   24   24     Br   35  --   1.96062191E+02  3.54296378E+01 -5.36882095E-01  7.10697435E+00
  25   25   25     Br   35  --   1.91427689E+02  3.41318582E+01 -6.42033973E-01  7.10920442E+00
  26   26   26     Br   35  --   1.88466010E+02  3.36545852E+01 -6.40083359E-01  7.10757295E+00
  27   27   27     Br   35  --   1.88672418E+02  3.36277227E+01 -6.30806742E-01  7.11391891E+00
  28   28   28     Br   35  --   1.84135705E+02  3.53846895E+01 -6.99282841E-01  7.09312317E+00
  29   29   29     Br   35  --   1.86572750E+02  3.39184034E+01 -6.50727461E-01  7.10443954E+00
  30   30   30     Br   35  --   1.94188125E+02  3.90211435E+01 -7.33625736E-01  7.08836284E+00
  31   31   31     Br   35  --   2.13628740E+02  3.59979520E+01 -3.06411436E-01  7.11428314E+00
  32   32   32     Br   35  --   1.93312064E+02  3.36472192E+01 -6.80769145E-01  7.06795067E+00
  33   33   33     Br   35  --   1.91018631E+02  3.37640501E+01 -6.25237361E-01  7.10973593E+00
  34   34   34     Br   35  --   1.88303941E+02  3.41469904E+01 -6.34659092E-01  7.11457069E+00
  35   35   35     Br   35  --   1.88619512E+02  3.37643263E+01 -6.44999632E-01  7.11085748E+00
  36   36   36     Br   35  --   1.84437117E+02  3.80750634E+01 -7.27501563E-01  7.08950199E+00
  37   37   37     Br   35  --   1.86732715E+02  3.36732762E+01 -6.43166893E-01  7.11171285E+00
  38   38   38     Br   35  --   1.95505667E+02  3.40706587E+01 -6.94184868E-01  7.09215085E+00
  39   39   39     Br   35  --   2.04276165E+02  3.37601472E+01 -6.31116878E-01  7.08218376E+00
  40   40   40     Br   35  --   1.97803980E+02  3.48195051E+01 -4.57860453E-01  7.11780426E+00
  41   41   41     Br   35  --   1.92296583E+02  3.42102312E+01 -6.61385108E-01  7.11149348E+00
  42   42   42     Br   35  --   1.87972692E+02  3.38553109E+01 -6.47325669E-01  7.10868941E+00
------------------------------------------------------------------------------------------------
  Sum                            6.73554261E+03  1.28254641E+03 -4.07232026E-10  4.10999998E+02
```

critic2 took 13.8 s, reading the grids included, with 16 threads (AMD EPYC).

| Element | Valence | Mean N | Hirshfeld charge (e) | Bader charge (e) |
| --- | --- | --- | --- | --- |
| Zn | 12 | 11.677 | +0.323 | +1.091 |
| Fe | 16 | 15.787 | +0.213 | +1.280 |
| Co | 17 | 16.825 | +0.175 | +1.134 |
| Br | 7 | 7.105 | -0.105 | -0.570 |
| O | 6 | 6.348 | -0.348 | -1.286 |

The nominal charges are oxidation states that were assumed with the composition, and not calculated, so they need not be this structure's. Against them the mean Bader charges are Zn +1.09 for +2 (55%), Fe +1.28 for +2 (64%), Co +1.13 for +2 (57%), Br -0.57 for -1 (57%) and O -1.29 for -2 (64%).

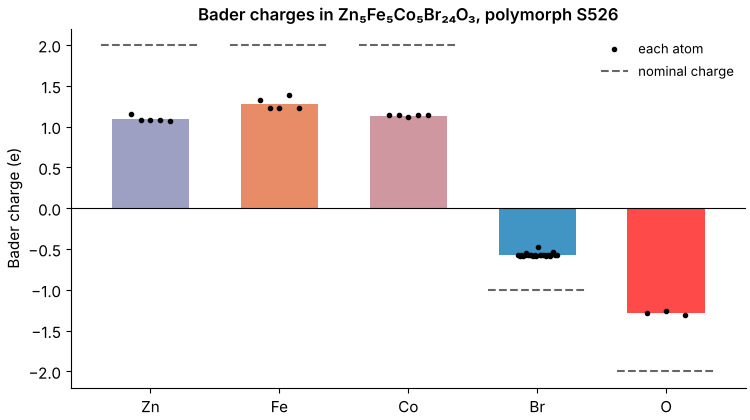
The Bader charge of each atom (dots) and each element's mean (bars), with the assumed nominal charges (dashed).

Neighbours are pairs with no third atom in the sphere that they span, and within 1.2 times either atom's nearest distance, with each distance scaled by the two covalent radii. A contact with under a fifth of the density of the densest one between the same elements is left out, as is one whose line dips twice. Along each pair's straight line the density of all electrons was interpolated, and its least value found. That lies close to the bond critical point of an unbent bond. It is low where closed shells touch, and higher where electrons are shared. Its place divides the distance into two radii.

| Pair | Distance (Å) | In the cell | Least density (e/Å³) | First radius (Å) | Second radius (Å) |
| --- | --- | --- | --- | --- | --- |
| Fe4–O2 | 1.829 | 1 | 0.895 | 0.91 | 0.91 |
| Fe1–O1 | 1.942 | 1 | 0.661 | 0.95 | 0.99 |
| Fe1–O3 | 1.960 | 1 | 0.631 | 0.96 | 1.00 |
| Fe4–O3 | 1.963 | 1 | 0.632 | 0.96 | 1.00 |
| Fe4–O1 | 2.074 | 1 | 0.483 | 1.02 | 1.06 |
| Zn1–O2 | 1.915 | 1 | 0.681 | 0.94 | 0.98 |
| Zn3–O2 | 1.921 | 1 | 0.675 | 0.94 | 0.98 |
| Zn4–O1 | 1.951 | 1 | 0.629 | 0.96 | 1.00 |
| Zn1–O3 | 1.957 | 1 | 0.618 | 0.96 | 1.00 |
| Co3–O1 | 1.974 | 1 | 0.595 | 0.97 | 1.01 |
| Co3–O3 | 2.074 | 1 | 0.461 | 1.00 | 1.08 |
| Zn4–Br13 | 2.354 | 1 | 0.497 | 1.04 | 1.32 |
| Zn3–Br6 | 2.365 | 1 | 0.485 | 1.04 | 1.32 |
| Zn3–Br22 | 2.377 | 1 | 0.472 | 1.05 | 1.33 |
| Zn1–Br13 | 2.413 | 1 | 0.439 | 1.06 | 1.35 |
| Zn4–Br5 | 2.442 | 1 | 0.415 | 1.07 | 1.37 |
| Zn4–Br21 | 2.468 | 1 | 0.389 | 1.09 | 1.38 |
| Zn1–Br21 | 2.477 | 1 | 0.384 | 1.09 | 1.39 |
| Zn3–Br14 | 2.504 | 1 | 0.362 | 1.10 | 1.40 |
| Zn2–Br15 | 2.586 | 1 | 0.314 | 1.14 | 1.45 |
| Zn5–Br11 | 2.599 | 1 | 0.304 | 1.14 | 1.46 |
| Zn5–Br1 | 2.603 | 1 | 0.303 | 1.15 | 1.46 |
| Zn2–Br8 | 2.604 | 1 | 0.302 | 1.15 | 1.46 |
| Zn5–Br9 | 2.605 | 1 | 0.304 | 1.15 | 1.46 |
| Zn2–Br16 | 2.606 | 1 | 0.302 | 1.15 | 1.46 |
| Zn5–Br3 | 2.606 | 1 | 0.302 | 1.15 | 1.46 |
| Zn5–Br17 | 2.608 | 1 | 0.299 | 1.15 | 1.46 |
| Zn2–Br7 | 2.614 | 1 | 0.297 | 1.15 | 1.46 |
| Zn2–Br24 | 2.620 | 1 | 0.293 | 1.15 | 1.47 |
| Zn2–Br23 | 2.620 | 1 | 0.292 | 1.15 | 1.47 |
| Zn5–Br19 | 2.632 | 1 | 0.287 | 1.16 | 1.47 |
| Co3–Br22 | 2.454 | 1 | 0.387 | 1.06 | 1.40 |
| Co3–Br14 | 2.514 | 1 | 0.347 | 1.08 | 1.43 |
| Co5–Br10 | 2.574 | 1 | 0.312 | 1.11 | 1.47 |
| Co1–Br20 | 2.577 | 1 | 0.311 | 1.11 | 1.47 |
| Co2–Br15 | 2.577 | 1 | 0.310 | 1.11 | 1.47 |
| Co4–Br1 | 2.580 | 1 | 0.306 | 1.11 | 1.47 |
| Co5–Br12 | 2.581 | 1 | 0.307 | 1.11 | 1.47 |
| Co1–Br10 | 2.583 | 1 | 0.306 | 1.11 | 1.47 |
| Co1–Br18 | 2.583 | 1 | 0.305 | 1.11 | 1.47 |
| Co2–Br8 | 2.583 | 1 | 0.305 | 1.11 | 1.47 |
| Co4–Br3 | 2.584 | 1 | 0.306 | 1.11 | 1.47 |
| Co2–Br16 | 2.586 | 1 | 0.304 | 1.11 | 1.47 |
| Co4–Br11 | 2.586 | 1 | 0.309 | 1.11 | 1.47 |
| Co5–Br18 | 2.586 | 1 | 0.304 | 1.11 | 1.47 |
| Co2–Br23 | 2.587 | 1 | 0.306 | 1.11 | 1.47 |
| Co5–Br20 | 2.587 | 1 | 0.303 | 1.11 | 1.47 |
| Co1–Br2 | 2.590 | 1 | 0.302 | 1.11 | 1.48 |
| Co1–Br12 | 2.591 | 1 | 0.301 | 1.11 | 1.48 |
| Co5–Br4 | 2.591 | 1 | 0.302 | 1.11 | 1.48 |
| Co4–Br19 | 2.592 | 1 | 0.299 | 1.11 | 1.48 |
| Co4–Br9 | 2.594 | 1 | 0.298 | 1.12 | 1.48 |
| Co2–Br24 | 2.600 | 1 | 0.298 | 1.12 | 1.48 |
| Co5–Br2 | 2.600 | 1 | 0.294 | 1.12 | 1.48 |
| Co4–Br17 | 2.603 | 1 | 0.299 | 1.12 | 1.48 |
| Co1–Br4 | 2.604 | 1 | 0.292 | 1.12 | 1.48 |
| Co2–Br7 | 2.606 | 1 | 0.290 | 1.12 | 1.49 |
| Fe4–Br5 | 2.494 | 1 | 0.379 | 1.10 | 1.40 |
| Fe1–Br6 | 2.564 | 1 | 0.318 | 1.10 | 1.46 |
| Fe5–Br7 | 2.588 | 1 | 0.313 | 1.11 | 1.48 |
| Fe2–Br19 | 2.597 | 1 | 0.306 | 1.12 | 1.48 |
| Fe3–Br2 | 2.597 | 1 | 0.307 | 1.12 | 1.48 |
| Fe5–Br24 | 2.597 | 1 | 0.307 | 1.12 | 1.48 |
| Fe3–Br4 | 2.602 | 1 | 0.304 | 1.12 | 1.48 |
| Fe2–Br17 | 2.604 | 1 | 0.301 | 1.12 | 1.48 |
| Fe3–Br18 | 2.614 | 1 | 0.297 | 1.12 | 1.49 |
| Fe3–Br10 | 2.617 | 1 | 0.288 | 1.13 | 1.49 |
| Fe2–Br1 | 2.618 | 1 | 0.298 | 1.13 | 1.49 |
| Fe2–Br3 | 2.618 | 1 | 0.288 | 1.13 | 1.49 |
| Fe2–Br9 | 2.618 | 1 | 0.288 | 1.13 | 1.49 |
| Fe2–Br11 | 2.618 | 1 | 0.298 | 1.13 | 1.49 |
| Fe3–Br12 | 2.618 | 1 | 0.295 | 1.13 | 1.49 |
| Fe5–Br8 | 2.619 | 1 | 0.296 | 1.13 | 1.49 |
| Fe3–Br20 | 2.621 | 1 | 0.286 | 1.13 | 1.49 |
| Fe5–Br23 | 2.622 | 1 | 0.293 | 1.13 | 1.49 |
| Fe5–Br16 | 2.624 | 1 | 0.285 | 1.13 | 1.50 |
| Fe5–Br15 | 2.625 | 1 | 0.283 | 1.13 | 1.50 |
| Fe1–Br14 | 2.679 | 1 | 0.246 | 1.15 | 1.53 |
| Fe4–Co3 | 2.504 | 1 | 0.293 | 1.30 | 1.20 |

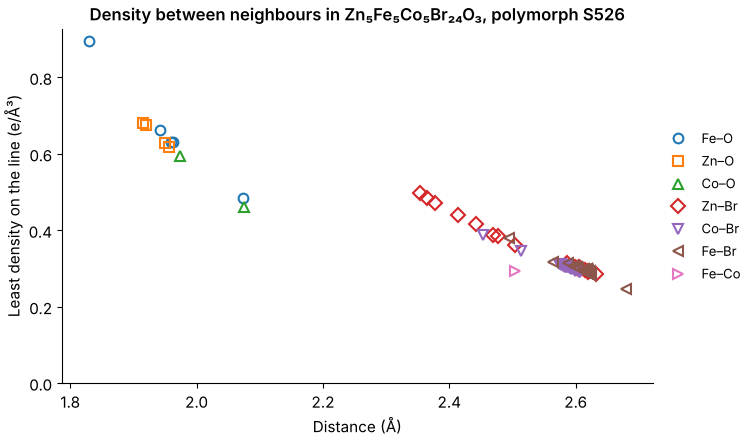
The least electron density on the straight line between each pair of neighbours, against their distance.

This is the density in e/Å³ along the densest contact of each pair of elements, against the share of the way from the first atom to the second.

| Share | Fe–O, 1.83 Å | Zn–O, 1.92 Å | Co–O, 1.97 Å | Zn–Br, 2.35 Å | Co–Br, 2.45 Å | Fe–Br, 2.49 Å | Fe–Co, 2.50 Å |
| --- | --- | --- | --- | --- | --- | --- | --- |
| 0.15 | 27.9 | 45.5 | 28.1 | 28.2 | 18.8 | 17.6 | 19 |
| 0.20 | 18.6 | 22.1 | 16.1 | 10.1 | 7.69 | 7.65 | 8.38 |
| 0.25 | 10.4 | 9.46 | 7.65 | 3.61 | 2.88 | 2.99 | 3.4 |
| 0.30 | 5.23 | 4.05 | 3.46 | 1.47 | 1.17 | 1.24 | 1.49 |
| 0.35 | 2.64 | 1.88 | 1.64 | 0.762 | 0.588 | 0.613 | 0.752 |
| 0.40 | 1.47 | 1.04 | 0.899 | 0.537 | 0.411 | 0.412 | 0.458 |
| 0.45 | 1 | 0.735 | 0.634 | 0.497 | 0.392 | 0.381 | 0.338 |
| 0.50 | 0.895 | 0.686 | 0.6 | 0.55 | 0.455 | 0.434 | 0.296 |
| 0.55 | 1.01 | 0.792 | 0.708 | 0.677 | 0.58 | 0.55 | 0.302 |
| 0.60 | 1.31 | 1.05 | 0.959 | 0.872 | 0.775 | 0.736 | 0.375 |
| 0.65 | 1.84 | 1.51 | 1.4 | 1.15 | 1.05 | 1 | 0.595 |
| 0.70 | 2.63 | 2.23 | 2.09 | 1.56 | 1.44 | 1.38 | 1.2 |
| 0.75 | 3.79 | 3.31 | 3.15 | 2.56 | 2.26 | 2.14 | 2.91 |
| 0.80 | 5.3 | 4.79 | 4.66 | 6.87 | 5.62 | 5.18 | 7.72 |
| 0.85 | 7.26 | 6.66 | 6.57 | 27.3 | 22.8 | 21.2 | 19.2 |

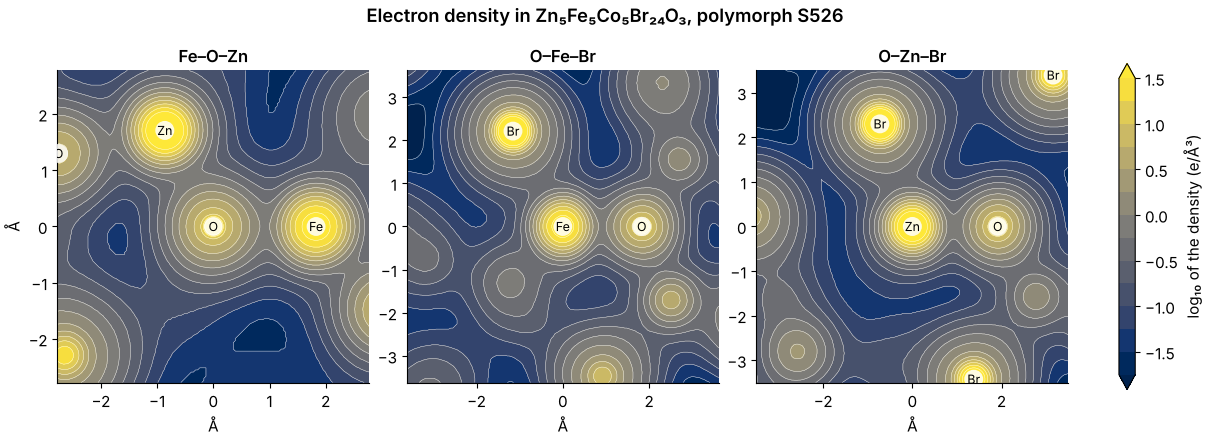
The density of all electrons in planes through Fe–O–Zn, O–Fe–Br and O–Zn–Br, with contours a quarter of a decade apart. Atoms within 0.35 Å of a plane are labelled.

The electron localisation function, ELF, is near 1 where electrons pair, 0.5 in a uniform gas, and near 0 between closed shells. It was found from the smooth valence orbitals, as the mean of the two spins', on a grid of 40×40×168 points, so it is only qualitative near a nucleus, and means nothing inside the cores. These are its values along the same lines.

| Share | Fe–O | Zn–O | Co–O | Zn–Br | Co–Br | Fe–Br | Fe–Co |
| --- | --- | --- | --- | --- | --- | --- | --- |
| 0.25 | 0.66 | 0.03 | 0.50 | 0.09 | 0.30 | 0.44 | 0.56 |
| 0.30 | 0.56 | 0.08 | 0.34 | 0.16 | 0.16 | 0.24 | 0.44 |
| 0.35 | 0.38 | 0.13 | 0.20 | 0.19 | 0.10 | 0.12 | 0.35 |
| 0.40 | 0.22 | 0.17 | 0.11 | 0.21 | 0.10 | 0.13 | 0.30 |
| 0.45 | 0.16 | 0.19 | 0.10 | 0.33 | 0.27 | 0.28 | 0.27 |
| 0.50 | 0.24 | 0.26 | 0.20 | 0.58 | 0.55 | 0.52 | 0.23 |
| 0.55 | 0.46 | 0.45 | 0.43 | 0.77 | 0.76 | 0.72 | 0.17 |
| 0.60 | 0.69 | 0.69 | 0.68 | 0.83 | 0.85 | 0.82 | 0.13 |
| 0.65 | 0.81 | 0.81 | 0.81 | 0.85 | 0.87 | 0.85 | 0.15 |
| 0.70 | 0.84 | 0.83 | 0.84 | 0.83 | 0.86 | 0.85 | 0.23 |
| 0.75 | 0.81 | 0.81 | 0.82 | 0.79 | 0.83 | 0.81 | 0.38 |

| Pair | Mean ELF where the density is least |
| --- | --- |
| Fe–O | 0.19 |
| Zn–O | 0.23 |
| Co–O | 0.15 |
| Zn–Br | 0.24 |
| Co–Br | 0.19 |
| Fe–Br | 0.19 |
| Fe–Co | 0.21 |

Its maxima above 0.6 that lie over 0.45 Å from every nucleus mark bonding pairs, lone pairs, or the closed outer shell of an anion or a cation. One this close to a heavy atom can lie inside its core. In a void with almost no density the function is unreliable. Those over 0.5 Å beyond the nearest atom's covalent radius aren't listed. This is the highest beside each site.

| Nearest site | ELF | Fractional position | Distance (Å) | Next nearest | Its distance (Å) |
| --- | --- | --- | --- | --- | --- |
| Br14 | 0.92 | 0.250 0.500 0.095 | 0.88 | Zn3 | 2.96 |
| Br13 | 0.92 | 0.975 0.825 0.869 | 0.81 | Zn4 | 2.69 |
| Br21 | 0.92 | 0.175 0.350 0.899 | 0.84 | Zn4 | 2.76 |
| Br22 | 0.91 | 0.600 0.200 0.125 | 0.83 | Zn3 | 2.81 |
| Br17 | 0.91 | 0.000 0.750 0.405 | 0.83 | Zn5 | 3.07 |
| Br11 | 0.91 | 0.400 0.175 0.571 | 0.86 | Zn5 | 3.11 |
| Br1 | 0.91 | 0.350 0.400 0.405 | 0.82 | Co4 | 3.10 |
| Br19 | 0.91 | 0.750 0.850 0.571 | 0.85 | Zn5 | 3.15 |
| Br24 | 0.91 | 0.650 0.375 0.345 | 0.83 | Zn2 | 3.11 |
| Br8 | 0.91 | 0.000 0.025 0.345 | 0.83 | Co2 | 3.05 |
| Br12 | 0.91 | 0.475 0.300 0.792 | 0.80 | Co5 | 3.03 |
| Br9 | 0.91 | 0.675 0.075 0.405 | 0.81 | Fe2 | 3.13 |
| Br7 | 0.91 | 0.250 0.275 0.179 | 0.86 | Br22 | 3.09 |
| Br4 | 0.91 | 0.175 0.650 0.792 | 0.79 | Co1 | 3.07 |
| Br6 | 0.91 | 0.950 0.975 0.119 | 0.85 | Zn3 | 2.94 |
| Br3 | 0.91 | 0.075 0.500 0.571 | 0.86 | Zn5 | 3.14 |
| Br15 | 0.91 | 0.575 0.925 0.179 | 0.86 | Br22 | 3.08 |
| Br23 | 0.91 | 0.925 0.600 0.179 | 0.84 | Fe5 | 3.14 |
| Br16 | 0.91 | 0.325 0.700 0.345 | 0.82 | Zn2 | 3.10 |
| Br20 | 0.91 | 0.825 0.000 0.792 | 0.81 | Co1 | 3.03 |
| Br18 | 0.91 | 0.125 0.900 0.631 | 0.76 | Co1 | 3.00 |
| Br2 | 0.91 | 0.400 0.525 0.631 | 0.77 | Co5 | 2.96 |
| Br5 | 0.91 | 0.650 0.125 0.869 | 0.83 | Zn4 | 2.76 |
| Br10 | 0.91 | 0.750 0.175 0.631 | 0.77 | Co1 | 2.96 |
| O2 | 0.87 | 0.725 0.550 0.988 | 0.58 | Zn1 | 2.06 |
| O3 | 0.85 | 0.275 0.925 0.006 | 0.58 | Co3 | 1.53 |
| O1 | 0.85 | 0.700 0.050 0.976 | 0.59 | Fe4 | 1.54 |
| Fe2 | 0.69 | 0.450 0.800 0.482 | 0.46 | Br9 | 2.34 |
| Fe3 | 0.69 | 0.850 0.575 0.702 | 0.47 | Br10 | 2.30 |
| Fe4 | 0.68 | 0.550 0.200 0.952 | 0.49 | O2 | 1.84 |
| Fe5 | 0.68 | 0.950 0.250 0.256 | 0.45 | Br7 | 2.35 |

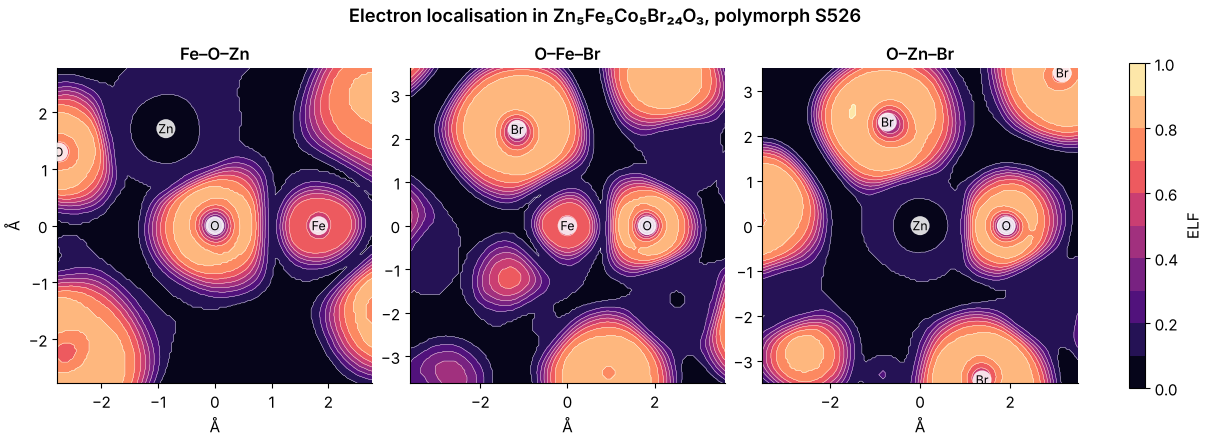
The electron localisation function of the valence electrons in planes through Fe–O–Zn, O–Fe–Br and O–Zn–Br. Atoms within 0.35 Å of a plane are labelled, and values inside their cores mean nothing. Any specks or ragged edges where the density is low are numerical noise.

VASP averages an electron's electrostatic energy in the smooth density over a small sphere round each nucleus. Between atoms of one element, a lower energy tends to bind the core electrons more tightly. It isn't a core level, which also feels exchange and correlation, and the true shape of the atom's own shells inside its sphere. So calculated core levels can split by more or less. These are VASP's values in eV, with the atoms in order of atomic number.

```
 average (electrostatic) potential at core
       1-121.9738       2-121.4403       3-122.0401       4 -93.5569       5 -93.9948
       6 -93.9389       7 -93.7682       8 -93.9978       9 -94.5043      10 -94.5791
      11 -93.7383      12 -94.5860      13 -94.4934      14 -71.0566      15 -71.6493
      16 -71.2261      17 -71.3437      18 -71.6463      19 -68.1061      20 -68.0291
      21 -68.0281      22 -68.0051      23 -67.5974      24 -67.9736      25 -68.0485
      26 -68.0696      27 -68.0109      28 -67.9874      29 -68.1057      30 -68.0049
      31 -68.0123      32 -68.4826      33 -68.0258      34 -67.9885      35 -68.0615
      36 -68.0362      37 -68.0282      38 -67.9518      39 -68.3959      40 -67.9012
      41 -68.0780      42 -68.0586
```

| Site | Energy at the core (eV) | Below the element's mean (eV) | Madelung potential of the Bader charges (V) | Of the nominal charges (V) |
| --- | --- | --- | --- | --- |
| Zn1 | -71.057 | -0.33 | -10.57 | -17.27 |
| Zn2 | -71.649 | +0.26 | -7.91 | -14.21 |
| Zn3 | -71.226 | -0.16 | -9.50 | -16.16 |
| Zn4 | -71.344 | -0.04 | -9.37 | -16.75 |
| Zn5 | -71.646 | +0.26 | -7.99 | -14.87 |
| Fe1 | -93.557 | -0.29 | -11.78 | -16.78 |
| Fe2 | -93.995 | +0.14 | -8.91 | -14.84 |
| Fe3 | -93.939 | +0.09 | -9.08 | -15.66 |
| Fe4 | -93.768 | -0.08 | -12.78 | -17.75 |
| Fe5 | -93.998 | +0.15 | -8.82 | -14.19 |
| Co1 | -94.504 | +0.12 | -8.65 | -15.85 |
| Co2 | -94.579 | +0.20 | -8.38 | -14.37 |
| Co3 | -93.738 | -0.64 | -9.24 | -15.00 |
| Co4 | -94.586 | +0.21 | -8.49 | -15.03 |
| Co5 | -94.493 | +0.11 | -8.62 | -15.79 |
| Br1 | -68.106 | +0.06 | +5.64 | +9.79 |
| Br2 | -68.029 | -0.01 | +5.69 | +9.09 |
| Br3 | -68.028 | -0.01 | +5.58 | +9.47 |
| Br4 | -68.005 | -0.04 | +5.59 | +8.72 |
| Br5 | -67.597 | -0.44 | +4.41 | +7.15 |
| Br6 | -67.974 | -0.07 | +4.85 | +9.52 |
| Br7 | -68.049 | +0.01 | +5.68 | +10.30 |
| Br8 | -68.070 | +0.03 | +5.68 | +10.13 |
| Br9 | -68.011 | -0.03 | +5.61 | +9.74 |
| Br10 | -67.987 | -0.05 | +5.68 | +9.11 |
| Br11 | -68.106 | +0.06 | +5.61 | +9.48 |
| Br12 | -68.005 | -0.04 | +5.57 | +8.71 |
| Br13 | -68.012 | -0.03 | +3.86 | +7.51 |
| Br14 | -68.483 | +0.44 | +6.25 | +11.77 |
| Br15 | -68.026 | -0.02 | +5.71 | +10.44 |
| Br16 | -67.989 | -0.05 | +5.67 | +10.09 |
| Br17 | -68.061 | +0.02 | +5.64 | +9.75 |
| Br18 | -68.036 | 0.00 | +5.68 | +9.09 |
| Br19 | -68.028 | -0.01 | +5.59 | +9.43 |
| Br20 | -67.952 | -0.09 | +5.58 | +8.76 |
| Br21 | -68.396 | +0.35 | +6.08 | +10.95 |
| Br22 | -67.901 | -0.14 | +4.58 | +9.39 |
| Br23 | -68.078 | +0.04 | +5.86 | +10.59 |
| Br24 | -68.059 | +0.02 | +5.68 | +10.09 |
| O1 | -121.974 | +0.16 | +17.99 | +29.75 |
| O2 | -121.440 | -0.38 | +16.92 | +28.42 |
| O3 | -122.040 | +0.22 | +18.21 | +29.57 |

The Madelung potentials are Ewald sums over point charges at the other nuclei. A higher one binds electrons more tightly, but it leaves out the atom's own charge and the shapes of its neighbours, so it need not follow small shifts. Their energy, E = ½ Σ qV, is -3.68 eV per atom with the Bader charges and -10.40 with the nominal ones.

## Thermal expansion and heat capacity of polymorph S526

The phonons here are calculated in the learned interatomic potential that was used for the structure search.

A harmonic crystal doesn't expand. A real one does because its frequencies change with strain, so that straining it can lower the phonons' free energy at the cost of some elastic energy. Two routes are taken. The first expands to first order about the static structure, which gives every direction. The second finds the least of the free energy over several volumes, which also gives the bulk modulus against temperature, but it keeps the static shape of the cell at each volume. Neither includes the change of frequency that the phonons' own amplitudes bring.

### Polymorph S526

The structure (P1, 42 atoms) was taken from DFT and relaxed again in the learned potential, since phonons need a structure at rest in the forces that are used. Its volume went from 23.764 to 23.831 Å³ per atom, a change of 0.3%, and the furthest that an atom moved within the cell was 0.281 Å. The conventional cell is then a = 6.455, b = 6.458 and c = 27.831 Å, with α = 96.1°, β = 90.9° and γ = 119.5°.

The force constants come from moving each of the 42 atoms of the primitive cell by ±0.02 Å along three axes, in a supercell of 378 atoms whose shortest repeat is 19.4 Å. On a mesh of 12×12×2 wave vectors, which avoids Γ, the frequencies reach 19.51 THz and average 4.59 THz. The lowest is 0.17 THz, so none is imaginary.

The mesh's modes are spread as follows, per atom of the crystal. Each mode is divided among the elements by their shares of its kinetic energy.

| Frequency (THz) | All | O | Fe | Co | Zn | Br |
| --- | --- | --- | --- | --- | --- | --- |
| 0.00 to 0.65 | 0.0203 | 0.0004 | 0.0021 | 0.0020 | 0.0026 | 0.0134 |
| 0.65 to 1.30 | 0.1412 | 0.0019 | 0.0148 | 0.0117 | 0.0189 | 0.0940 |
| 1.30 to 1.95 | 0.2642 | 0.0028 | 0.0259 | 0.0235 | 0.0433 | 0.1688 |
| 1.95 to 2.60 | 0.3264 | 0.0029 | 0.0353 | 0.0369 | 0.0430 | 0.2083 |
| 2.60 to 3.25 | 0.4324 | 0.0032 | 0.0333 | 0.0283 | 0.0407 | 0.3269 |
| 3.25 to 3.90 | 0.3489 | 0.0033 | 0.0253 | 0.0244 | 0.0317 | 0.2641 |
| 3.90 to 4.55 | 0.1870 | 0.0018 | 0.0146 | 0.0124 | 0.0354 | 0.1229 |
| 4.55 to 5.20 | 0.4529 | 0.0028 | 0.0389 | 0.0688 | 0.0244 | 0.3181 |
| 5.20 to 5.85 | 0.1915 | 0.0078 | 0.0461 | 0.0458 | 0.0218 | 0.0701 |
| 5.85 to 6.50 | 0.2513 | 0.0046 | 0.0713 | 0.0650 | 0.0328 | 0.0776 |
| 6.50 to 7.16 | 0.0929 | 0.0038 | 0.0184 | 0.0222 | 0.0185 | 0.0301 |
| 7.16 to 7.81 | 0.0529 | 0.0035 | 0.0046 | 0.0045 | 0.0233 | 0.0170 |
| 7.81 to 8.46 | 0.0238 | 0.0032 | 0.0097 | 0.0045 | 0.0041 | 0.0022 |
| 9.11 to 9.76 | 0.0182 | 0.0081 | 0.0035 | 0.0018 | 0.0044 | 0.0004 |
| 9.76 to 10.41 | 0.0271 | 0.0159 | 0.0032 | 0.0015 | 0.0062 | 0.0003 |
| 10.41 to 11.06 | 0.0023 | 0.0015 | 0.0002 | 0.0001 | 0.0005 | 0.0000 |
| 11.71 to 12.36 | 0.0238 | 0.0206 | 0.0011 | 0.0013 | 0.0007 | 0.0001 |
| 13.01 to 13.66 | 0.0069 | 0.0060 | 0.0006 | 0.0000 | 0.0003 | 0.0000 |
| 13.66 to 14.31 | 0.0169 | 0.0146 | 0.0014 | 0.0001 | 0.0007 | 0.0000 |
| 14.96 to 15.61 | 0.0152 | 0.0132 | 0.0010 | 0.0008 | 0.0003 | 0.0000 |
| 15.61 to 16.26 | 0.0324 | 0.0288 | 0.0015 | 0.0010 | 0.0010 | 0.0001 |
| 16.91 to 17.56 | 0.0212 | 0.0190 | 0.0012 | 0.0002 | 0.0007 | 0.0000 |
| 17.56 to 18.21 | 0.0265 | 0.0238 | 0.0008 | 0.0002 | 0.0016 | 0.0000 |
| 18.86 to 19.51 | 0.0238 | 0.0209 | 0.0026 | 0.0000 | 0.0003 | 0.0000 |

#### Heat capacity and entropy

With x = hν/kT, a mode adds k·x²eˣ/(eˣ − 1)² to the heat capacity, k[x/(eˣ − 1) − ln(1 − e⁻ˣ)] to the entropy, and hν/2 + kT ln(1 − e⁻ˣ) to the free energy. These are averaged over the mesh, and given per atom. The mean square frequency is 32.27 THz², which corresponds to a Debye temperature of (h/k)·√(5⟨ν²⟩/3) = 352 K.

| T (K) | Free energy (meV) | Energy (meV) | Entropy (k) | Cv (k) | Cv (J/(g K)) |
| --- | --- | --- | --- | --- | --- |
| 0 | 28.50 | 28.50 | 0.0000 | 0.0000 | 0.0000 |
| 30 | 28.29 | 28.98 | 0.2654 | 0.5591 | 0.0681 |
| 40 | 27.98 | 29.60 | 0.4701 | 0.8783 | 0.1070 |
| 50 | 27.47 | 30.48 | 0.6986 | 1.1744 | 0.1431 |
| 75 | 25.33 | 33.67 | 1.2905 | 1.7419 | 0.2122 |
| 100 | 21.94 | 37.84 | 1.8443 | 2.0972 | 0.2555 |
| 125 | 17.43 | 42.61 | 2.3383 | 2.3226 | 0.2830 |
| 150 | 11.91 | 47.79 | 2.7759 | 2.4733 | 0.3013 |
| 200 | −1.70 | 58.88 | 3.5153 | 2.6565 | 0.3236 |
| 250 | −18.19 | 70.57 | 4.1202 | 2.7598 | 0.3362 |
| 300 | −37.07 | 82.61 | 4.6294 | 2.8236 | 0.3440 |
| 350 | −57.98 | 94.87 | 5.0680 | 2.8655 | 0.3491 |
| 400 | −80.67 | 107.28 | 5.4526 | 2.8943 | 0.3526 |
| 450 | −104.91 | 119.80 | 5.7948 | 2.9150 | 0.3551 |
| 500 | −130.55 | 132.40 | 6.1028 | 2.9302 | 0.3570 |
| 600 | −185.52 | 157.74 | 6.6390 | 2.9506 | 0.3595 |
| 700 | −244.74 | 183.23 | 7.0948 | 2.9633 | 0.3610 |
| 800 | −307.63 | 208.80 | 7.4911 | 2.9717 | 0.3620 |
| 900 | −373.72 | 234.44 | 7.8415 | 2.9775 | 0.3627 |
| 1000 | −442.67 | 260.11 | 8.1554 | 2.9817 | 0.3632 |

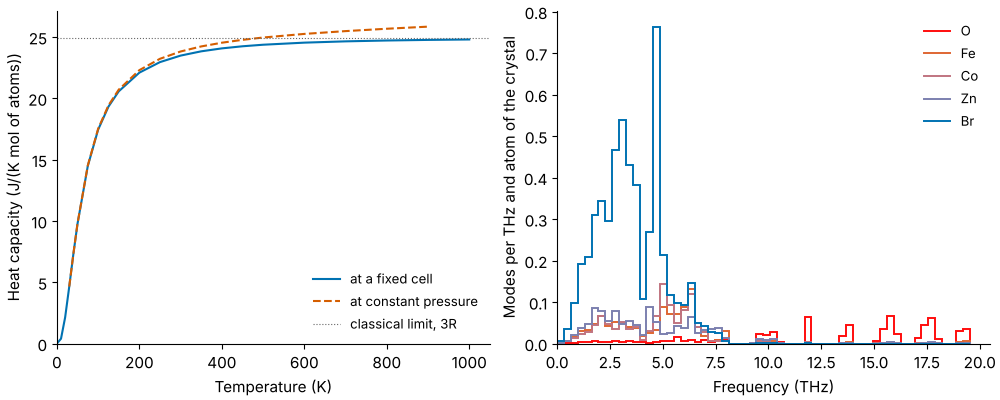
The lattice's heat capacity in S526 (left), and the density of the phonons from which it comes, divided among the elements by their shares of each mode's kinetic energy (right). The curve at constant pressure ends before the strain from warming passes 1.7% in the mean or 3% in one direction.

#### Stiffness

The cell was strained by ±0.6% in each of the six Voigt directions, with shears as engineering strains, and its atoms were relaxed each time. x, y and z are the Cartesian axes in which the conventional cell's unit vectors are a = (1.000, 0.003, 0.004), b = (−0.495, 0.869, −0.006), c = (−0.019, −0.125, 0.992). Stresses are in GPa, and positive in tension.

| Strain | xx | yy | zz | yz | xz | xy | Energy (meV/atom) | Largest shift (Å) |
| --- | --- | --- | --- | --- | --- | --- | --- | --- |
| +xx | 0.385 | 0.149 | 0.047 | 0.002 | −0.008 | 0.002 | 0.175 | 0.025 |
| −xx | −0.399 | −0.153 | −0.050 | −0.002 | 0.009 | −0.002 | 0.179 | 0.024 |
| +yy | 0.149 | 0.366 | 0.049 | −0.002 | 0.004 | 0.013 | 0.167 | 0.016 |
| −yy | −0.154 | −0.379 | −0.052 | 0.003 | −0.005 | −0.014 | 0.168 | 0.018 |
| +zz | 0.046 | 0.048 | 0.142 | −0.001 | −0.002 | 0.001 | 0.064 | 0.015 |
| −zz | −0.052 | −0.054 | −0.158 | 0.001 | 0.002 | −0.002 | 0.069 | 0.015 |
| +yz | 0.001 | −0.003 | −0.002 | 0.032 | 0.000 | 0.004 | 0.017 | 0.012 |
| −yz | −0.002 | 0.002 | −0.001 | −0.032 | −0.001 | −0.004 | 0.017 | 0.015 |
| +xz | −0.009 | 0.004 | −0.003 | 0.000 | 0.032 | −0.001 | 0.017 | 0.013 |
| −xz | 0.008 | −0.005 | 0.000 | 0.000 | −0.030 | 0.001 | 0.016 | 0.014 |
| +xy | 0.001 | 0.013 | 0.002 | 0.004 | −0.001 | 0.121 | 0.056 | 0.011 |
| −xy | −0.005 | −0.013 | −0.002 | −0.004 | 0.001 | −0.121 | 0.056 | 0.010 |

Each column of the stiffness is the difference between two such stresses over 0.012. So C₁₁ = (0.385 − (−0.399))/0.012 = 65.3 GPa. Making the matrix symmetric and giving it the relaxed structure's symmetry changes no entry by more than 0.1 GPa.

| C (GPa) | xx | yy | zz | yz | xz | xy |
| --- | --- | --- | --- | --- | --- | --- |
| xx | 65.3 | 25.2 | 8.1 | 0.3 | −1.4 | 0.4 |
| yy | 25.2 | 62.1 | 8.5 | −0.4 | 0.7 | 2.2 |
| zz | 8.1 | 8.5 | 24.9 | −0.1 | −0.3 | 0.3 |
| yz | 0.3 | −0.4 | −0.1 | 5.3 | 0.0 | 0.7 |
| xz | −1.4 | 0.7 | −0.3 | 0.0 | 5.2 | −0.2 |
| xy | 0.4 | 2.2 | 0.3 | 0.7 | −0.2 | 20.1 |

Its least eigenvalue is 5.1 GPa, so it resists every strain. Its inverse is the compliance S, and one over the sum of S's upper left nine entries is the static bulk modulus under even pressure, 19.7 GPa.

#### Grüneisen parameters

The force constants were calculated again in each of the twelve strained cells. A mode with eigenvector e and angular frequency ω then has γᵢ = −⟨e|∂D/∂εᵢ|e⟩/(2ω²) = −∂ln ω/∂εᵢ, where D is the dynamical matrix, and its volume parameter is the mean of γ along x, y and z. The optical modes at Γ are these. Modes within 0.005 THz share their mean. No separate long-range electric term is added to the phonons, so the splitting of longitudinal from transverse optical modes is missing at Γ and rough near it.

| Mode | THz | Mostly | γ xx | γ yy | γ zz | γ volume |
| --- | --- | --- | --- | --- | --- | --- |
| 4 | 0.32 | Br 59% | 2.99 | 2.20 | 9.26 | 4.82 |
| 5 | 0.34 | Br 61% | 1.97 | 2.43 | 9.76 | 4.72 |
| 6 | 0.37 | Br 73% | 1.73 | 2.35 | 8.74 | 4.28 |
| 7 | 0.38 | Br 71% | 3.06 | 1.16 | 8.84 | 4.35 |
| 8 | 0.53 | Br 70% | 1.38 | 3.34 | 9.42 | 4.71 |
| 9 | 0.54 | Br 70% | 2.91 | 1.53 | 9.37 | 4.60 |
| 10 | 0.67 | Br 66% | 3.33 | −0.56 | 6.58 | 3.12 |
| 11 | 0.80 | Br 72% | 3.11 | 2.82 | 8.93 | 4.96 |
| 12 | 0.82 | Br 64% | 2.05 | −2.45 | 4.68 | 1.42 |
| 13 | 1.10 | Br 84% | −0.63 | 0.46 | 1.63 | 0.49 |
| 14 | 1.14 | Br 71% | 2.68 | 3.04 | 8.66 | 4.79 |
| 15 | 1.68 | Br 69% | 0.53 | 1.11 | 0.90 | 0.85 |
| 16 | 1.79 | Br 51% | 2.18 | −1.46 | 0.24 | 0.32 |
| 17 | 1.96 | Br 52% | −0.01 | −1.19 | 0.31 | −0.30 |
| 18 | 2.00 | Zn 50% | 0.78 | 0.86 | −0.14 | 0.50 |
| 19 | 2.01 | Zn 44% | 0.68 | 0.74 | 0.10 | 0.51 |
| 20 | 2.02 | Br 51% | 0.47 | 0.27 | 0.69 | 0.47 |
| 21 | 2.16 | Br 58% | 1.32 | 1.39 | 0.26 | 0.99 |
| 22 | 2.31 | Br 54% | 1.16 | 0.19 | 0.21 | 0.52 |
| 23 | 2.33 | Br 51% | 0.82 | 0.75 | −0.03 | 0.51 |
| 24 | 2.39 | Br 55% | 1.30 | 1.08 | 0.12 | 0.84 |
| 25 | 2.39 | Br 58% | 1.30 | 1.08 | 0.12 | 0.84 |
| 26 | 2.40 | Br 50% | 1.01 | 0.90 | −0.04 | 0.62 |
| 27 | 2.41 | Br 48% | 0.93 | 0.93 | 0.00 | 0.62 |
| 28 | 2.52 | Br 70% | 1.08 | −2.10 | 0.17 | −0.28 |
| 29 | 2.59 | Br 97% | 1.25 | 0.41 | 0.81 | 0.82 |
| 30 | 2.61 | Br 97% | 0.48 | 1.28 | 0.97 | 0.91 |
| 31 | 2.63 | Br 94% | 1.07 | 0.76 | 1.03 | 0.96 |
| 32 | 2.66 | Br 82% | 1.34 | 0.64 | 0.91 | 0.96 |
| 33 | 2.68 | Br 81% | 1.37 | 0.84 | 0.86 | 1.02 |
| 34 | 2.77 | Br 49% | 1.39 | 0.22 | 0.50 | 0.71 |
| 35 | 2.85 | Br 57% | 0.98 | 1.25 | 0.62 | 0.95 |
| 36 | 2.87 | Br 56% | 0.90 | 1.01 | 0.64 | 0.85 |
| 37 | 2.88 | Br 60% | 1.32 | 0.64 | 0.63 | 0.86 |
| 38 | 2.89 | Br 62% | 0.99 | 0.86 | 0.65 | 0.84 |
| 39 | 2.90 | Br 62% | 0.94 | 1.03 | 0.75 | 0.91 |
| 40 | 2.90 | Br 96% | 0.25 | 0.82 | 0.77 | 0.61 |
| 41 | 2.92 | Br 94% | 0.71 | 0.30 | 0.74 | 0.58 |
| 42 | 3.00 | Br 85% | 0.64 | 1.07 | 0.84 | 0.85 |
| 43 | 3.01 | Br 85% | 0.34 | 1.37 | 0.85 | 0.85 |
| 44 | 3.03 | Br 66% | 0.65 | 0.64 | 0.62 | 0.64 |
| 45 | 3.03 | Br 82% | 1.09 | 0.52 | 0.79 | 0.80 |
| 46 | 3.05 | Br 79% | 0.77 | 0.75 | 0.94 | 0.82 |
| 47 | 3.06 | Br 76% | 0.91 | 0.63 | 0.90 | 0.81 |
| 48 | 3.08 | Br 81% | 1.05 | 0.51 | 0.98 | 0.84 |
| 49 | 3.10 | Br 79% | 0.50 | 1.03 | 0.86 | 0.80 |
| 50 | 3.11 | Br 56% | 0.57 | 0.13 | 0.41 | 0.37 |
| 51 | 3.14 | Br 77% | 1.07 | 0.46 | 0.90 | 0.81 |
| 52 | 3.42 | Br 48% | 0.34 | 0.26 | 0.21 | 0.27 |
| 53 | 3.45 | Br 52% | 1.14 | 0.14 | 0.27 | 0.52 |
| 54 | 3.68 | Br 51% | 1.15 | −0.12 | 0.11 | 0.38 |
| 55 | 3.72 | Br 78% | 1.09 | 1.34 | 0.17 | 0.87 |
| 56 | 3.73 | Br 79% | 1.04 | 1.35 | 0.17 | 0.85 |
| 57 | 3.74 | Br 81% | 1.26 | 1.22 | 0.24 | 0.90 |
| 58 | 3.76 | Br 81% | 1.39 | 1.07 | 0.30 | 0.92 |
| 59 | 3.76 | Br 86% | 0.92 | 0.95 | 0.18 | 0.68 |
| 60 | 3.78 | Br 85% | 0.78 | 0.95 | 0.20 | 0.64 |
| 61 | 3.78 | Br 83% | 0.78 | 0.95 | 0.20 | 0.64 |
| 62 | 3.78 | Br 85% | 0.78 | 0.95 | 0.20 | 0.64 |
| 63 | 3.79 | Br 84% | 0.86 | 0.81 | 0.20 | 0.62 |
| 64 | 3.80 | Br 84% | 0.92 | 0.84 | 0.27 | 0.68 |
| 65 | 3.80 | Br 86% | 0.92 | 0.84 | 0.27 | 0.68 |
| 66 | 3.81 | Br 88% | 1.04 | 0.80 | 0.25 | 0.70 |
| 67 | 3.94 | Br 53% | 0.84 | 0.37 | 0.46 | 0.55 |
| 68 | 4.11 | Br 71% | 2.17 | 3.15 | 0.46 | 1.92 |
| 69 | 4.12 | Br 71% | 3.15 | 2.04 | 0.37 | 1.85 |
| 70 | 4.26 | Br 55% | 1.37 | 0.96 | 0.57 | 0.97 |
| 71 | 4.28 | Br 54% | 1.11 | 1.54 | 0.62 | 1.09 |
| 72 | 4.35 | Br 50% | 1.61 | 0.49 | 0.61 | 0.91 |
| 73 | 4.39 | Br 51% | 0.38 | 2.05 | 0.84 | 1.09 |
| 74 | 4.53 | Br 92% | 1.23 | 1.20 | 0.31 | 0.91 |
| 75 | 4.54 | Br 90% | 1.38 | 1.36 | 0.35 | 1.03 |
| 76 | 4.55 | Br 84% | 1.38 | 1.36 | 0.35 | 1.03 |
| 77 | 4.55 | Br 92% | 1.08 | 1.06 | 0.33 | 0.82 |
| 78 | 4.59 | Br 94% | 1.14 | 1.09 | 0.29 | 0.84 |
| 79 | 4.61 | Br 99% | 1.07 | 0.93 | 0.37 | 0.79 |
| 80 | 4.62 | Br 91% | 1.02 | 1.24 | 0.49 | 0.92 |
| 81 | 4.62 | Br 62% | 1.02 | 1.24 | 0.49 | 0.92 |
| 82 | 4.64 | Br 88% | 1.00 | 1.07 | 0.45 | 0.84 |
| 83 | 4.65 | Br 64% | 1.78 | 2.01 | 0.47 | 1.42 |
| 84 | 4.68 | Br 51% | 2.12 | 2.71 | 0.39 | 1.74 |
| 85 | 4.69 | Br 53% | 2.22 | 2.50 | 0.50 | 1.74 |
| 86 | 4.71 | Br 99% | 0.62 | 0.62 | 0.60 | 0.61 |
| 87 | 4.79 | Br 99% | 0.65 | 0.67 | 0.81 | 0.71 |
| 88 | 4.87 | Br 55% | −0.34 | 0.37 | 0.14 | 0.06 |
| 89 | 4.91 | Co 55% | 0.69 | 1.72 | 0.56 | 0.99 |
| 90 | 4.99 | Co 54% | 1.44 | 0.63 | 0.50 | 0.86 |
| 91 | 5.32 | Co 43% | 0.61 | 1.96 | 0.47 | 1.01 |
| 92 | 5.34 | Co 42% | 0.67 | 1.93 | 0.51 | 1.04 |
| 93 | 5.42 | Br 38% | 0.44 | 0.44 | 0.28 | 0.39 |
| 94 | 5.43 | Br 36% | 1.48 | 0.40 | 0.40 | 0.76 |
| 95 | 5.45 | Co 42% | 1.74 | 0.53 | 0.47 | 0.91 |
| 96 | 5.53 | Co 66% | 0.76 | 1.67 | 0.48 | 0.97 |
| 97 | 5.57 | Br 38% | 0.37 | 0.27 | 0.48 | 0.37 |
| 98 | 5.63 | Co 64% | 1.59 | 0.47 | 0.45 | 0.84 |
| 99 | 5.71 | Fe 48% | 0.89 | 1.52 | 0.40 | 0.94 |
| 100 | 5.72 | Fe 47% | 0.63 | 1.84 | 0.38 | 0.95 |
| 101 | 5.75 | Fe 47% | 0.85 | 1.68 | 0.47 | 1.00 |
| 102 | 5.77 | Br 39% | 0.07 | 0.59 | 0.42 | 0.36 |
| 103 | 5.79 | Fe 48% | 1.46 | 0.67 | 0.37 | 0.83 |
| 104 | 5.83 | Fe 48% | 1.77 | 0.50 | 0.44 | 0.90 |
| 105 | 5.85 | Fe 48% | 1.77 | 0.52 | 0.47 | 0.92 |
| 106 | 5.94 | Br 39% | −0.02 | 0.86 | 0.26 | 0.37 |
| 107 | 6.12 | Br 41% | 0.23 | 0.71 | 0.42 | 0.45 |
| 108 | 6.23 | Br 59% | 0.38 | 0.59 | 0.53 | 0.50 |
| 109 | 6.55 | Br 30% | 1.21 | 1.08 | −0.07 | 0.74 |
| 110 | 6.74 | Br 34% | 0.04 | 0.74 | 0.34 | 0.37 |
| 111 | 6.87 | Co 33% | 1.18 | 1.05 | 0.08 | 0.77 |
| 112 | 6.91 | Br 36% | 0.66 | 0.97 | 0.24 | 0.63 |
| 113 | 7.00 | Br 35% | 0.82 | 1.00 | 0.22 | 0.68 |
| 114 | 7.08 | Zn 37% | 0.29 | 0.19 | 0.31 | 0.27 |
| 115 | 7.27 | Zn 45% | 0.22 | 0.58 | 0.24 | 0.35 |
| 116 | 7.70 | Zn 34% | 0.68 | −0.02 | 0.28 | 0.31 |
| 117 | 8.11 | Fe 41% | 0.80 | 0.71 | 0.25 | 0.58 |
| 118 | 9.60 | O 40% | 0.39 | 0.54 | 0.25 | 0.39 |
| 119 | 10.23 | O 62% | 0.46 | 0.99 | 0.25 | 0.57 |
| 120 | 11.97 | O 86% | 0.80 | 1.06 | 0.00 | 0.62 |
| 121 | 13.49 | O 86% | 1.88 | 0.27 | 0.27 | 0.81 |
| 122 | 15.20 | O 83% | 0.44 | 0.97 | 0.26 | 0.56 |
| 123 | 15.91 | O 88% | 0.83 | 0.39 | 0.17 | 0.46 |
| 124 | 17.19 | O 91% | 0.96 | 0.13 | 0.19 | 0.43 |
| 125 | 18.14 | O 89% | 0.85 | −0.14 | 0.11 | 0.27 |
| 126 | 19.12 | O 92% | 0.54 | −0.09 | 0.15 | 0.20 |

Over the whole mesh, with the branches numbered by frequency at each wave vector:

| Branch | Range (THz) | Mean γ | Its standard deviation | Heat capacity at 300 K (k) | Mostly |
| --- | --- | --- | --- | --- | --- |
| 1 | 0.17 to 1.07 | 1.42 | 0.86 | 0.999 | Br 60% |
| 2 | 0.20 to 1.23 | 1.37 | 0.91 | 0.998 | Br 64% |
| 3 | 0.30 to 1.39 | 1.53 | 0.68 | 0.998 | Br 64% |
| 4 | 0.32 to 1.46 | 1.79 | 0.70 | 0.997 | Br 67% |
| 5 | 0.38 to 1.48 | 1.95 | 0.71 | 0.997 | Br 67% |
| 6 | 0.45 to 1.51 | 1.55 | 0.69 | 0.997 | Br 68% |
| 7 | 0.50 to 1.57 | 1.48 | 0.66 | 0.996 | Br 69% |
| 8 | 0.57 to 1.63 | 1.50 | 0.69 | 0.996 | Br 67% |
| 9 | 0.58 to 1.67 | 1.58 | 0.83 | 0.996 | Br 67% |
| 10 | 0.60 to 1.68 | 1.34 | 0.53 | 0.996 | Br 66% |
| 11 | 0.78 to 1.72 | 0.98 | 0.41 | 0.995 | Br 65% |
| 12 | 0.92 to 1.80 | 1.14 | 0.69 | 0.994 | Br 64% |
| 13 | 1.07 to 1.85 | 1.29 | 0.81 | 0.994 | Br 65% |
| 14 | 1.12 to 1.86 | 1.06 | 0.35 | 0.994 | Br 64% |
| 15 | 1.65 to 1.89 | 0.89 | 0.21 | 0.993 | Br 67% |
| 16 | 1.79 to 1.95 | 0.73 | 0.27 | 0.993 | Br 66% |
| 17 | 1.81 to 2.03 | 0.62 | 0.36 | 0.992 | Br 59% |
| 18 | 1.84 to 2.06 | 0.73 | 0.25 | 0.992 | Br 57% |
| 19 | 1.85 to 2.12 | 0.82 | 0.21 | 0.992 | Br 58% |
| 20 | 1.89 to 2.15 | 0.76 | 0.27 | 0.991 | Br 60% |
| 21 | 1.93 to 2.18 | 0.85 | 0.21 | 0.991 | Br 64% |
| 22 | 1.94 to 2.31 | 0.77 | 0.22 | 0.990 | Br 62% |
| 23 | 1.97 to 2.32 | 0.80 | 0.21 | 0.990 | Br 61% |
| 24 | 2.00 to 2.38 | 0.80 | 0.18 | 0.990 | Br 60% |
| 25 | 2.04 to 2.39 | 0.79 | 0.20 | 0.989 | Br 61% |
| 26 | 2.06 to 2.39 | 0.76 | 0.18 | 0.989 | Br 61% |
| 27 | 2.11 to 2.42 | 0.79 | 0.17 | 0.989 | Br 66% |
| 28 | 2.15 to 2.55 | 0.72 | 0.30 | 0.988 | Br 67% |
| 29 | 2.20 to 2.66 | 0.74 | 0.24 | 0.987 | Br 66% |
| 30 | 2.25 to 2.74 | 0.82 | 0.26 | 0.987 | Br 73% |
| 31 | 2.37 to 2.75 | 0.88 | 0.28 | 0.986 | Br 74% |
| 32 | 2.43 to 2.79 | 0.88 | 0.29 | 0.986 | Br 72% |
| 33 | 2.44 to 2.81 | 0.91 | 0.29 | 0.985 | Br 73% |
| 34 | 2.47 to 2.84 | 0.85 | 0.32 | 0.985 | Br 71% |
| 35 | 2.52 to 2.89 | 0.80 | 0.33 | 0.985 | Br 69% |
| 36 | 2.59 to 2.92 | 0.91 | 0.31 | 0.984 | Br 72% |
| 37 | 2.60 to 2.94 | 0.98 | 0.34 | 0.984 | Br 73% |
| 38 | 2.67 to 2.96 | 0.77 | 0.28 | 0.983 | Br 69% |
| 39 | 2.70 to 3.00 | 0.81 | 0.17 | 0.983 | Br 72% |
| 40 | 2.73 to 3.02 | 0.86 | 0.17 | 0.983 | Br 75% |
| 41 | 2.75 to 3.03 | 0.80 | 0.29 | 0.982 | Br 73% |
| 42 | 2.78 to 3.05 | 0.87 | 0.29 | 0.982 | Br 82% |
| 43 | 2.80 to 3.07 | 0.80 | 0.21 | 0.981 | Br 78% |
| 44 | 2.90 to 3.09 | 0.73 | 0.24 | 0.981 | Br 75% |
| 45 | 2.97 to 3.13 | 0.74 | 0.17 | 0.980 | Br 79% |
| 46 | 2.99 to 3.18 | 0.73 | 0.18 | 0.980 | Br 79% |
| 47 | 3.04 to 3.28 | 0.77 | 0.17 | 0.979 | Br 81% |
| 48 | 3.04 to 3.30 | 0.88 | 0.15 | 0.979 | Br 79% |
| 49 | 3.06 to 3.31 | 0.87 | 0.18 | 0.979 | Br 79% |
| 50 | 3.11 to 3.38 | 0.75 | 0.21 | 0.978 | Br 79% |
| 51 | 3.15 to 3.39 | 0.80 | 0.21 | 0.977 | Br 81% |
| 52 | 3.19 to 3.43 | 0.81 | 0.22 | 0.977 | Br 79% |
| 53 | 3.21 to 3.50 | 0.82 | 0.21 | 0.976 | Br 78% |
| 54 | 3.31 to 3.67 | 0.85 | 0.18 | 0.976 | Br 72% |
| 55 | 3.33 to 3.68 | 0.75 | 0.32 | 0.975 | Br 73% |
| 56 | 3.35 to 3.77 | 0.87 | 0.23 | 0.974 | Br 76% |
| 57 | 3.36 to 3.87 | 0.76 | 0.24 | 0.973 | Br 72% |
| 58 | 3.42 to 3.90 | 0.65 | 0.24 | 0.973 | Br 68% |
| 59 | 3.49 to 3.97 | 0.71 | 0.23 | 0.972 | Br 73% |
| 60 | 3.52 to 4.01 | 0.75 | 0.18 | 0.972 | Br 73% |
| 61 | 3.56 to 4.03 | 0.68 | 0.20 | 0.971 | Br 75% |
| 62 | 3.59 to 4.06 | 0.69 | 0.12 | 0.971 | Br 80% |
| 63 | 3.60 to 4.08 | 0.67 | 0.14 | 0.970 | Br 79% |
| 64 | 3.62 to 4.09 | 0.69 | 0.14 | 0.970 | Br 81% |
| 65 | 3.64 to 4.12 | 0.68 | 0.15 | 0.969 | Br 83% |
| 66 | 3.76 to 4.15 | 0.52 | 0.18 | 0.967 | Br 56% |
| 67 | 3.94 to 4.36 | 1.02 | 0.34 | 0.963 | Br 61% |
| 68 | 4.13 to 4.40 | 1.24 | 0.24 | 0.962 | Br 64% |
| 69 | 4.14 to 4.50 | 1.08 | 0.25 | 0.961 | Br 59% |
| 70 | 4.26 to 4.53 | 1.10 | 0.20 | 0.960 | Br 64% |
| 71 | 4.29 to 4.57 | 1.04 | 0.25 | 0.959 | Br 66% |
| 72 | 4.35 to 4.60 | 0.88 | 0.18 | 0.958 | Br 74% |
| 73 | 4.41 to 4.62 | 0.78 | 0.16 | 0.957 | Br 78% |
| 74 | 4.54 to 4.63 | 0.64 | 0.12 | 0.956 | Br 90% |
| 75 | 4.55 to 4.65 | 0.69 | 0.09 | 0.956 | Br 94% |
| 76 | 4.55 to 4.67 | 0.72 | 0.07 | 0.955 | Br 91% |
| 77 | 4.56 to 4.71 | 0.75 | 0.10 | 0.955 | Br 91% |
| 78 | 4.60 to 4.73 | 0.77 | 0.11 | 0.955 | Br 87% |
| 79 | 4.62 to 4.79 | 0.79 | 0.11 | 0.954 | Br 87% |
| 80 | 4.62 to 4.80 | 0.80 | 0.12 | 0.954 | Br 88% |
| 81 | 4.62 to 4.81 | 0.89 | 0.23 | 0.954 | Br 83% |
| 82 | 4.64 to 4.84 | 0.97 | 0.29 | 0.953 | Br 79% |
| 83 | 4.66 to 4.85 | 1.01 | 0.30 | 0.952 | Br 75% |
| 84 | 4.69 to 4.89 | 1.17 | 0.30 | 0.952 | Br 65% |
| 85 | 4.70 to 4.92 | 1.29 | 0.18 | 0.951 | Br 48% |
| 86 | 4.71 to 4.96 | 1.34 | 0.18 | 0.950 | Br 52% |
| 87 | 4.79 to 4.97 | 1.25 | 0.21 | 0.950 | Br 55% |
| 88 | 4.88 to 4.98 | 1.08 | 0.46 | 0.950 | Br 48% |
| 89 | 4.91 to 5.14 | 0.74 | 0.51 | 0.948 | Br 45% |
| 90 | 4.96 to 5.31 | 0.94 | 0.34 | 0.946 | Br 41% |
| 91 | 4.98 to 5.34 | 1.04 | 0.23 | 0.945 | Br 41% |
| 92 | 5.00 to 5.39 | 1.03 | 0.18 | 0.944 | Br 40% |
| 93 | 5.05 to 5.42 | 0.67 | 0.36 | 0.943 | Br 39% |
| 94 | 5.15 to 5.46 | 0.68 | 0.33 | 0.941 | Br 38% |
| 95 | 5.17 to 5.65 | 0.86 | 0.23 | 0.939 | Br 35% |
| 96 | 5.19 to 5.68 | 0.78 | 0.28 | 0.938 | Br 36% |
| 97 | 5.22 to 5.73 | 0.68 | 0.26 | 0.937 | Br 35% |
| 98 | 5.49 to 5.78 | 0.48 | 0.20 | 0.935 | Br 37% |
| 99 | 5.68 to 5.89 | 0.47 | 0.20 | 0.932 | Br 36% |
| 100 | 5.73 to 6.06 | 0.57 | 0.19 | 0.929 | Br 34% |
| 101 | 5.77 to 6.18 | 0.65 | 0.16 | 0.927 | Br 31% |
| 102 | 5.77 to 6.27 | 0.67 | 0.14 | 0.925 | Br 30% |
| 103 | 5.82 to 6.29 | 0.63 | 0.12 | 0.924 | Co 34% |
| 104 | 5.85 to 6.34 | 0.64 | 0.12 | 0.922 | Br 31% |
| 105 | 5.86 to 6.40 | 0.67 | 0.10 | 0.921 | Fe 35% |
| 106 | 5.93 to 6.45 | 0.63 | 0.10 | 0.921 | Fe 34% |
| 107 | 6.13 to 6.48 | 0.60 | 0.08 | 0.919 | Br 32% |
| 108 | 6.22 to 6.49 | 0.59 | 0.07 | 0.918 | Br 35% |
| 109 | 6.25 to 6.56 | 0.66 | 0.08 | 0.917 | Fe 32% |
| 110 | 6.28 to 6.74 | 0.65 | 0.09 | 0.915 | Fe 32% |
| 111 | 6.31 to 6.81 | 0.62 | 0.11 | 0.914 | Fe 33% |
| 112 | 6.61 to 6.93 | 0.45 | 0.09 | 0.909 | Br 37% |
| 113 | 6.77 to 7.03 | 0.40 | 0.05 | 0.904 | Br 36% |
| 114 | 6.90 to 7.25 | 0.31 | 0.07 | 0.900 | Br 30% |
| 115 | 7.27 to 7.58 | 0.34 | 0.02 | 0.891 | Zn 49% |
| 116 | 7.57 to 7.70 | 0.34 | 0.02 | 0.884 | Zn 43% |
| 117 | 7.89 to 8.11 | 0.56 | 0.05 | 0.875 | Fe 41% |
| 118 | 9.38 to 9.83 | 0.47 | 0.04 | 0.823 | O 48% |
| 119 | 9.93 to 10.47 | 0.56 | 0.03 | 0.805 | O 59% |
| 120 | 11.86 to 12.02 | 0.61 | 0.01 | 0.744 | O 86% |
| 121 | 13.49 to 13.98 | 0.79 | 0.02 | 0.679 | O 87% |
| 122 | 15.21 to 15.73 | 0.47 | 0.03 | 0.613 | O 87% |
| 123 | 15.74 to 16.17 | 0.46 | 0.06 | 0.599 | O 89% |
| 124 | 17.16 to 17.61 | 0.40 | 0.09 | 0.544 | O 90% |
| 125 | 17.63 to 18.13 | 0.36 | 0.09 | 0.531 | O 90% |
| 126 | 19.09 to 19.51 | 0.15 | 0.03 | 0.480 | O 88% |

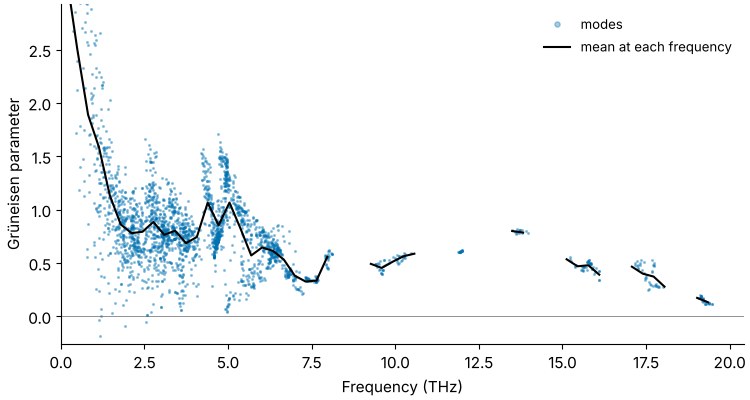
The volume Grüneisen parameters of 2,500 modes of S526 picked at random from the mesh, of which 18 lie outside the plot. A positive one softens as the crystal swells. Modes with a negative one hold 0.1% of the heat capacity at 300 K.

#### Expansion to first order

Warming at a fixed cell builds up a thermal pressure, positive in compression, whose slope with temperature is Σ c·γᵢ/V over the modes, where c is a mode's heat capacity. Letting the cell yield turns that into α = S·Σ c·γ/V. At 300 K, Cv = 2.8236 k per atom and V = 23.831 Å³ per atom, so Cv/V = 1.6359 MPa/K.

| Direction | γ, weighted by heat capacity | Thermal pressure's slope (MPa/K) | α (10⁻⁶/K) |
| --- | --- | --- | --- |
| xx | 1.043 | 1.706 | 18.15 |
| yy | 0.883 | 1.445 | 11.64 |
| zz | 0.605 | 0.989 | 29.86 |
| yz | −0.019 | −0.032 | −5.73 |
| xz | 0.013 | 0.022 | 9.19 |
| xy | 0.037 | 0.060 | 1.23 |

The first three add up to a volume coefficient of 59.7×10⁻⁶/K, and the shears are engineering strains. The tensor's principal values are 10.9, 17.0, 31.8×10⁻⁶/K. Zero-point motion alone swells the static cell by 0.53% in volume. The heat capacity at constant pressure adds T·V·α·C·α, which is 0.0403 k per atom at 300 K.

| T (K) | γ = αBV/Cv | α along a (10⁻⁶/K) | along b | along c | α volume | Volume over the static one (%) | Cp (J/(K mol of atoms)) |
| --- | --- | --- | --- | --- | --- | --- | --- |
| 30 | 1.153 | 4.63 | 1.11 | 14.15 | 19.00 | 0.550 | 4.652 |
| 40 | 0.994 | 6.86 | 2.55 | 17.40 | 25.73 | 0.572 | 7.311 |
| 50 | 0.912 | 8.79 | 4.06 | 19.91 | 31.56 | 0.601 | 9.780 |
| 75 | 0.819 | 12.22 | 7.17 | 24.02 | 42.08 | 0.694 | 14.523 |
| 100 | 0.781 | 14.22 | 9.17 | 26.28 | 48.28 | 0.808 | 17.509 |
| 125 | 0.760 | 15.45 | 10.40 | 27.60 | 52.04 | 0.933 | 19.416 |
| 150 | 0.747 | 16.26 | 11.19 | 28.43 | 54.46 | 1.067 | 20.702 |
| 200 | 0.731 | 17.26 | 12.07 | 29.35 | 57.27 | 1.347 | 22.292 |
| 250 | 0.722 | 17.83 | 12.52 | 29.84 | 58.77 | 1.637 | 23.217 |
| 300 | 0.717 | 18.19 | 12.77 | 30.12 | 59.65 | 1.933 | 23.812 |
| 350 | 0.713 | 18.43 | 12.92 | 30.30 | 60.22 | 2.233 | 24.224 |
| 400 | 0.710 | 18.59 | 13.02 | 30.42 | 60.61 | 2.535 | 24.527 |
| 450 | 0.709 | 18.71 | 13.09 | 30.50 | 60.88 | 2.839 | 24.761 |
| 500 | 0.707 | 18.80 | 13.13 | 30.56 | 61.08 | 3.144 | 24.950 |
| 600 | 0.705 | 18.92 | 13.20 | 30.65 | 61.34 | 3.756 | 25.244 |
| 700 | 0.704 | 18.99 | 13.24 | 30.70 | 61.50 | 4.371 | 25.473 |
| 800 | 0.703 | 19.04 | 13.26 | 30.73 | 61.61 | 4.986 | 25.666 |
| 900 | 0.703 | 19.08 | 13.28 | 30.75 | 61.68 | 5.603 | 25.837 |

Under 30 K the mesh is too coarse for the few modes that count. By 1000 K the strain from warming has passed 1.7% in the mean or 3% in one direction, and a theory of first order gives no value.

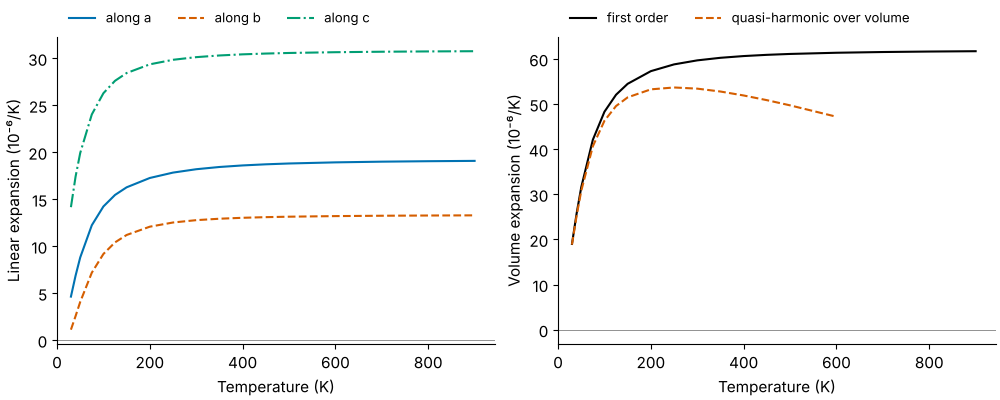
The coefficients of thermal expansion of S526, along the conventional cell's axes to first order (left) and of its volume (right). The first-order curves end before the strain from warming passes 1.7% in the mean or 3% in one direction. The quasi-harmonic curve ends where its least free energy leaves the volumes in the fit, or at 1,000 K.

#### The quasi-harmonic approximation over volume

At each of these volumes the cell's shape and the atoms were relaxed in the static potential, and the phonons were calculated again. Energies are in meV per atom, the static one being measured from the static minimum.

| Change (%) | Volume (Å³/atom) | Static energy | Static pressure (GPa) | Lowest mode (THz) | Mean (THz) | Phonons' free energy at 0 K | 300 K | 600 K | 900 K | In the fit |
| --- | --- | --- | --- | --- | --- | --- | --- | --- | --- | --- |
| −3.5 | 22.997 | 2.07 | 0.853 | 0.20 | 4.695 | 29.13 | −34.85 | −181.21 | −367.29 | yes |
| −2.0 | 23.354 | 0.64 | 0.445 | 0.19 | 4.648 | 28.83 | −35.86 | −183.18 | −370.23 | yes |
| −1.0 | 23.592 | 0.15 | 0.209 | 0.18 | 4.620 | 28.66 | −36.49 | −184.38 | −372.02 | yes |
| 0.0 | 23.831 | 0.00 | 0.000 | 0.17 | 4.594 | 28.50 | −37.07 | −185.52 | −373.72 | yes |
| 1.0 | 24.069 | 0.14 | −0.183 | 0.16 | 4.570 | 28.35 | −37.61 | −186.57 | −375.28 | yes |
| 2.0 | 24.307 | 0.53 | −0.342 | 0.14 | 4.550 | 28.23 | −38.10 | −187.52 | −376.70 | yes |
| 3.5 | 24.665 | 1.52 | −0.535 | 0.11 | 4.525 | 28.07 | −38.74 | −188.76 | −378.56 | yes |
| 5.0 | 25.022 | 2.88 | −0.678 | 0.05 | 4.504 | 27.94 | −39.23 | −189.70 | −379.93 | no |
| 7.0 | 25.499 | 5.09 | −0.792 | 0.13i | 4.486 | 27.83 | −39.78 | −190.78 | −381.54 | no |
| 9.5 | 26.095 | 6.77 | −0.208 | 0.18i | 4.561 | 28.29 | −37.96 | −187.22 | −376.22 | no |

Modes that are imaginary or under 0.1 THz are left out of the sums, and take their entropy with them. So the fit uses the longest run of volumes round the static one in which a real lowest mode keeps a third of its frequency, the share that is left out changes by under 0.05%, the cell relaxed, and the results lie on smooth curves.

The static energy is fitted by a third-order Birch–Murnaghan curve, which gives the calculated pressures within 0.01 GPa, and the phonons' free energy by a parabola, which misses it at 300 K by at most 0.007 meV per atom. Their sum F is least at the equilibrium volume. There B = V·∂²F/∂V², α = (∂s/∂V)/B with s the entropy, and Cp = Cv + T·V·B·α².

| T (K) | Volume (Å³/atom) | B (GPa) | α volume (10⁻⁶/K) | The same to first order | Cp (J/(K mol of atoms)) |
| --- | --- | --- | --- | --- | --- |
| 0 | 23.9526 | 19.4 | 0.0 | 0.0 | 0.000 |
| 50 | 23.9705 | 19.3 | 30.8 | 31.6 | 9.820 |
| 75 | 23.9922 | 19.2 | 40.6 | 42.1 | 14.560 |
| 100 | 24.0180 | 19.1 | 46.3 | 48.3 | 17.536 |
| 125 | 24.0472 | 19.0 | 49.5 | 52.0 | 19.431 |
| 150 | 24.0777 | 18.9 | 51.5 | 54.5 | 20.705 |
| 200 | 24.1407 | 18.7 | 53.2 | 57.3 | 22.268 |
| 250 | 24.2057 | 18.6 | 53.6 | 58.8 | 23.164 |
| 300 | 24.2704 | 18.5 | 53.4 | 59.7 | 23.727 |
| 350 | 24.3350 | 18.4 | 52.8 | 60.2 | 24.104 |
| 400 | 24.3988 | 18.3 | 51.9 | 60.6 | 24.369 |
| 450 | 24.4614 | 18.3 | 50.8 | 60.9 | 24.562 |
| 500 | 24.5231 | 18.3 | 49.7 | 61.1 | 24.707 |
| 600 | 24.6419 | 18.3 | 47.2 | 61.3 | 24.905 |

By 700 K the least free energy has left the volumes in the fit, and no value is given.

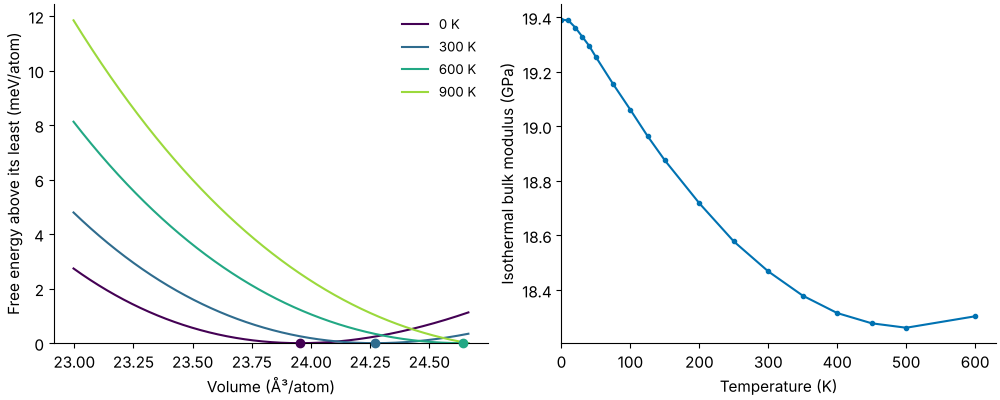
The fitted quasi-harmonic free energy of S526 against volume, each curve measured from its own lowest value, with a dot on each minimum that lies inside the range (left). The bulk modulus is the curvature at the minimum (right).

#### Error bars

The first-order calculation was repeated with a supercell of 294 atoms, a mesh of 10×10×2 and strains of ±1.0%. Its lowest mode is 0.17 THz. At 300 K the two runs give the following.

| Run | α along a (10⁻⁶/K) | along b | along c | α volume | γ = αBV/Cv | Static B (GPa) | Cp (J/(K mol of atoms)) | Entropy (J/(K mol of atoms)) |
| --- | --- | --- | --- | --- | --- | --- | --- | --- |
| Main | 18.19 | 12.77 | 30.12 | 59.65 | 0.72 | 19.65 | 23.81 | 38.49 |
| Repeated | 17.97 | 12.82 | 30.02 | 59.48 | 0.72 | 19.67 | 23.81 | 38.51 |

The fit over volume was repeated without an outer volume.

| Fit | B (GPa) | α volume (10⁻⁶/K) |
| --- | --- | --- |
| All volumes | 18.47 | 53.39 |
| Without the smallest | 18.52 | 53.15 |
| Without the largest | 18.54 | 53.79 |

| Value | Source | Arithmetic | Change |
| --- | --- | --- | --- |
| Volume expansion, first order (10⁻⁶/K) | supercell, mesh and strain | 59.48 − 59.65 | −0.17 |
| Volume expansion, first order (10⁻⁶/K) | the two theories | 53.39 − 59.65 | −6.26 |
| Volume expansion, quasi-harmonic over volume (10⁻⁶/K) | the two theories | 59.65 − 53.39 | 6.26 |
| Volume expansion, quasi-harmonic over volume (10⁻⁶/K) | the fit's range | 53.79 − 53.39 | 0.40 |
| Grüneisen parameter, αBV/Cv | supercell, mesh and strain | 0.72 − 0.72 | 0.00 |
| Grüneisen parameter, αBV/Cv | the two theories | −6.26 × 0.0120, which is BV/Cv in 10⁶ K | −0.08 |
| Cp (J/(K mol of atoms)) | supercell, mesh and strain | 23.81 − 23.81 | 0.00 |
| Cp (J/(K mol of atoms)) | the expansion's bar | 2 × 6.26/59.65 × 0.33, which is Cp − Cv | 0.07 |
| Vibrational entropy (J/(K mol of atoms)) | supercell, mesh and strain | 38.51 − 38.49 | 0.02 |
| Static bulk modulus (GPa) | supercell, mesh and strain | 19.67 − 19.65 | 0.02 |
| Bulk modulus, quasi-harmonic over volume (GPa) | the fit's range | 18.54 − 18.47 | 0.07 |

A value's bar is the root of the sum of the squares of its changes, and at least one in the last place that is printed.

### The polymorph's values

| At 300 K | Value | Error bar | The bar covers |
| --- | --- | --- | --- |
| Volume expansion, first order (10⁻⁶/K) | 59.7 | ±6.3 | supercell, mesh and strain; the two theories |
| Volume expansion, quasi-harmonic over volume (10⁻⁶/K) | 53.4 | ±6.3 | the two theories; the fit's range |
| Grüneisen parameter, αBV/Cv | 0.72 | ±0.08 | supercell, mesh and strain; the two theories |
| Cp (J/(K mol of atoms)) | 23.81 | ±0.07 | supercell, mesh and strain; the expansion's bar |
| Vibrational entropy (J/(K mol of atoms)) | 38.49 | ±0.02 | supercell, mesh and strain |
| Static bulk modulus (GPa) | 19.7 | ±0.1 | supercell, mesh and strain |
| Bulk modulus, quasi-harmonic over volume (GPa) | 18.5 | ±0.1 | the fit's range |
| Cp (J/(g K)) | 0.349 | ±0.001 | supercell, mesh and strain; the expansion's bar |
| Debye temperature of the hot limit, from the mean square frequency (K) | 352 | not calculated | nothing |

The linear expansion of S526 at 300 K, to first order and in 10⁻⁶/K, is:

| Run | Along a | Along b | Along c | Least principal value | Middle | Greatest |
| --- | --- | --- | --- | --- | --- | --- |
| Main | 18.2 | 12.8 | 30.1 | 10.9 | 17.0 | 31.8 |
| Repeated with other settings | 18.0 | 12.8 | 30.0 | 11.1 | 16.9 | 31.6 |

As a test, six supercells were drawn from the harmonic phonons' own distribution of displacements, with zero-point motion. This is the rms force that the harmonic constants miss in them, as a share of the whole, at the first of 100, 300 and 600 K where it passes 40%. A large share need not shift an element's mean frequency much.

| T (K) | All atoms of S526 | O | Fe | Co | Zn | Br |
| --- | --- | --- | --- | --- | --- | --- |
| 600 | 42% | 39% | 43% | 42% | 48% | 41% |

No bar covers anharmonicity beyond the quasi-harmonic level or the functional's error. The potential has no spins, so magnetic order, its heat capacity and its coupling to the lattice are left out. In S526 42% of the rms force at 600 K isn't harmonic, so its values at that temperature and above are rough. No separate long-range electric term is added to the phonons, so the splitting of longitudinal from transverse optical modes is missing at Γ and rough near it. Values above room temperature assume that the phase survives.

## Inelastic neutron scattering of polymorph S526

The phonons here are calculated in the learned interatomic potential that was used for the structure search.

A neutron that creates a phonon loses that phonon's energy, so the scattering at each momentum transfer Q maps the spectrum. For one mode of angular frequency ω and eigenvector e, the strength is |Σ b·exp(−Q·U·Q/2)·(Q·e)/√m|²·(n + 1)·ħ/(2ω). Σ runs over the primitive cell's N atoms, b is the natural element's coherent scattering length in pymatgen's table, U the atom's mean square displacement, m its mass and n the mode's occupation. The dynamical matrix is taken at Q with the atoms' positions in its phases, so e already holds the phase factor through which the atoms interfere. S(Q, E) is the sum of the strengths in an energy bin, averaged over the directions of Q, and divided by N and by the bin's width. Modes under 0.1 THz are left out.

### Polymorph S526

The phonons are the learned potential's, from a supercell of 378 atoms. In each of 40 shells of Q, 0.25 1/Å thick, 100 vectors were drawn at random. The table gives S(Q, E) in thousandths of fm² per meV and atom, averaged over ranges of Q in 1/Å. Empty rows are skipped. Below the optical modes the scattering comes from few of the vectors, and is the least sure. Warming fills the low modes, but its thermal factor also weakens every one-phonon line, so the warm spectrum can lie under the cold one at high energies.

| Energy (meV) | 20 K, Q 0 to 2 | 20 K, Q 2 to 4 | 20 K, Q 4 to 6 | 20 K, Q 6 to 8 | 20 K, Q 8 to 10 | 300 K, Q 2 to 10 |
| --- | --- | --- | --- | --- | --- | --- |
| 0.0 to 2.1 | 1.5 | 39.4 | 56.9 | 137.1 | 119.0 | 455.3 |
| 2.1 to 4.2 | 3.8 | 58.3 | 122.2 | 202.7 | 350.2 | 574.5 |
| 4.2 to 6.3 | 5.2 | 67.1 | 148.2 | 270.4 | 407.2 | 504.3 |
| 6.3 to 8.4 | 5.2 | 71.8 | 157.0 | 286.6 | 424.1 | 401.6 |
| 8.4 to 10.5 | 4.3 | 59.8 | 144.1 | 262.6 | 391.6 | 312.7 |
| 10.5 to 12.6 | 4.8 | 57.3 | 139.0 | 244.3 | 380.7 | 270.4 |
| 12.6 to 14.7 | 4.4 | 43.9 | 113.5 | 199.5 | 309.3 | 196.0 |
| 14.7 to 16.8 | 2.9 | 27.3 | 70.5 | 132.3 | 183.6 | 108.7 |
| 16.8 to 18.9 | 3.4 | 14.6 | 40.4 | 77.9 | 112.5 | 58.2 |
| 18.9 to 21.0 | 7.3 | 33.0 | 94.8 | 178.5 | 263.5 | 129.2 |
| 21.0 to 23.1 | 3.0 | 13.3 | 37.8 | 73.7 | 108.8 | 46.8 |
| 23.1 to 25.2 | 3.0 | 13.3 | 37.2 | 68.5 | 102.6 | 41.4 |
| 25.2 to 27.3 | 3.4 | 15.2 | 43.4 | 83.2 | 124.8 | 49.9 |
| 27.3 to 29.4 | 1.0 | 4.4 | 13.1 | 27.4 | 34.8 | 13.0 |
| 29.4 to 31.5 | 0.5 | 2.1 | 6.0 | 11.3 | 16.9 | 5.6 |
| 31.5 to 33.6 | 0.8 | 3.6 | 9.9 | 18.2 | 24.7 | 9.0 |
| 37.8 to 39.9 | 0.1 | 1.4 | 3.5 | 6.0 | 8.2 | 3.0 |
| 39.9 to 42.0 | 0.4 | 2.4 | 5.6 | 8.9 | 14.4 | 4.8 |
| 42.0 to 44.1 | 0.3 | 1.8 | 4.4 | 7.5 | 11.0 | 3.7 |
| 48.3 to 50.4 | 0.4 | 2.8 | 7.1 | 12.2 | 19.5 | 6.3 |
| 54.6 to 56.6 | 0.2 | 1.0 | 2.4 | 3.9 | 6.7 | 2.2 |
| 56.6 to 58.7 | 0.3 | 1.6 | 4.2 | 7.1 | 10.3 | 3.6 |
| 60.8 to 62.9 | 0.0 | 0.1 | 0.2 | 0.1 | 0.4 | 0.1 |
| 62.9 to 65.0 | 0.2 | 1.9 | 5.4 | 8.7 | 14.3 | 4.4 |
| 65.0 to 67.1 | 0.3 | 2.1 | 5.6 | 10.4 | 14.5 | 4.7 |
| 69.2 to 71.3 | 0.1 | 0.4 | 1.3 | 2.3 | 3.1 | 1.1 |
| 71.3 to 73.4 | 0.5 | 2.8 | 7.5 | 11.6 | 18.9 | 5.6 |
| 73.4 to 75.5 | 0.1 | 0.6 | 1.8 | 3.0 | 4.5 | 1.3 |
| 77.6 to 79.7 | 0.3 | 1.2 | 3.5 | 5.3 | 8.9 | 2.6 |
| 79.7 to 81.8 | 0.1 | 0.4 | 1.2 | 2.4 | 3.3 | 1.0 |

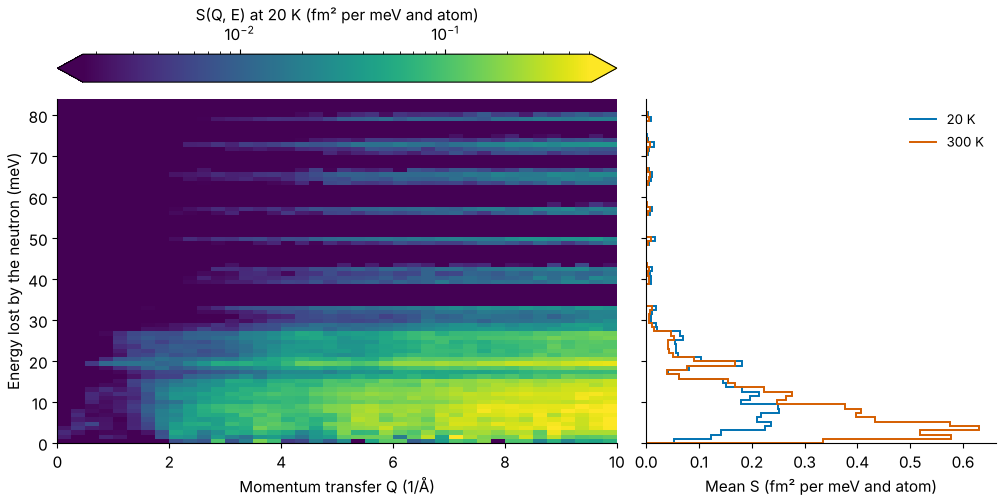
The coherent one-phonon scattering by a powder of S526 at 20 K (left, on a logarithmic scale), and its mean over Q from 2 to 10 1/Å at two temperatures (right). The speckle comes from sampling 100 vectors in each shell of Q.

These are the peaks of the mean spectrum at 20 K. A peak is a bin, 1.05 meV wide, that stands over three combined standard errors above the dip between it and any higher one. The search starts after the first bin that lies wholly above 0.1 THz, and at most the ten highest are listed.

| Energy (meV) | THz | S (fm² per meV and atom) | Standard error of S over ten batches of directions |
| --- | --- | --- | --- |
| 7.9 | 1.90 | 0.2524 | ±0.0034 |
| 12.1 | 2.92 | 0.2145 | ±0.0028 |
| 19.4 | 4.69 | 0.1817 | ±0.0034 |
| 25.7 | 6.21 | 0.0700 | ±0.0010 |
| 33.0 | 7.99 | 0.0176 | ±0.0003 |
| 42.5 | 10.27 | 0.0104 | ±0.0004 |
| 49.8 | 12.05 | 0.0157 | ±0.0004 |
| 57.2 | 13.82 | 0.0107 | ±0.0004 |
| 65.6 | 15.85 | 0.0119 | ±0.0004 |
| 72.9 | 17.63 | 0.0144 | ±0.0003 |

### Limits

As a test, six supercells were drawn from the harmonic phonons' own distribution of displacements, with zero-point motion. This is the rms force that the harmonic constants miss in them, as a share of the whole, at the first of 100, 300 and 600 K where it passes 40%. A large share need not shift an element's mean frequency much.

| T (K) | All atoms of S526 | O | Fe | Co | Zn | Br |
| --- | --- | --- | --- | --- | --- | --- |
| 600 | 42% | 39% | 43% | 42% | 48% | 41% |

The bars cover the sampling alone. Incoherent scattering, absorption, scattering by several phonons and the modes' widths are left out, as is which Q and E an instrument can reach. In S526 42% of the rms force at 600 K isn't harmonic, so its values at that temperature and above are rough. No separate long-range electric term is added to the phonons, so the splitting of longitudinal from transverse optical modes is missing at Γ and rough near it. The potential has no spins, and magnetic scattering is left out.

## Powder patterns and thermal motion of polymorph S526

DFT here is VASP in r²SCAN+rVV10.

The phonons here are calculated in the learned interatomic potential that was used for the structure search.

A powder pattern is how a laboratory would recognise the phase. The lines' places follow from the cell by Bragg's law, λ = 2d sin θ, and their strengths from the structure factor F = Σ f·exp(−2π² g·U·g)·exp(2πi g·r), summed over the atoms. Here g is the reciprocal vector of length 1/d, r an atom's place, U its tensor of mean square displacements, and f its scattering strength. For X-rays f starts at the atomic number and falls with sin θ/λ, and for neutrons it's a fixed length, which doesn't grow with the atomic number. Both come from standard tables for neutral, natural atoms. The wavelength is set to λ = 1.5406 Å (copper Kα₁) throughout.

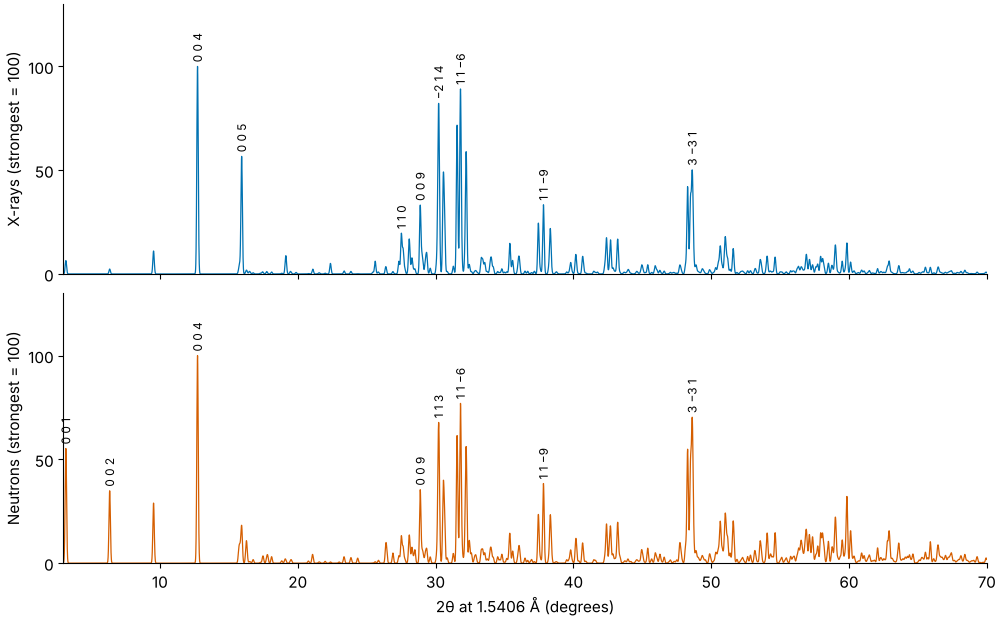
The calculated powder pattern of S526, for X-rays (top) and neutrons (bottom). Lines are given a full width of 0.12°, and some strong peaks are labelled, in the conventional cell of S526, by the reflection that adds the most at their top.

### Polymorph S526

DFT's static cell, in P1, has a = 6.440, b = 6.479 and c = 27.745 Å, with α = 95.4°, β = 91.3° and γ = 119.7°. The thermal strain comes from the learned potential's phonons in twelve strained cells. To first order it is the elastic compliance times Σ E·γ/V, where E is a mode's energy with its zero-point part, γ its Grüneisen tensor and V the volume. At 300 K that gives 0.61%, 0.42% and 0.95% along a, b and c. The cell then has a = 6.480, b = 6.506 and c = 28.008 Å, with α = 95.5°, β = 91.1° and γ = 119.7°, which is 1.9% larger in volume. The fractional coordinates are left as DFT's.

#### Thermal motion

An atom of mass m has U = Σ E·e·e*/(m·ω²), averaged over the mesh's wave vectors and summed over the branches, where E is a mode's energy with its zero-point part and e the atom's part of its eigenvector. These come from the learned potential's harmonic phonons, on a mesh of 12×12×2. A finite mesh misses a little of the longest waves' motion. At 300 K the distinct sites have the following, in Å², with B = 8π²U for the mean.

| Element and Wyckoff letter | x | y | z | Least U | Middle | Greatest | Mean U | B |
| --- | --- | --- | --- | --- | --- | --- | --- | --- |
| O a | 0.7112 | 0.9732 | 0.9835 | 0.0121 | 0.0177 | 0.0185 | 0.0161 | 1.27 |
| O a | 0.7609 | 0.4834 | 0.9890 | 0.0122 | 0.0190 | 0.0223 | 0.0178 | 1.41 |
| O a | 0.2352 | 0.9531 | 0.9904 | 0.0097 | 0.0148 | 0.0183 | 0.0143 | 1.13 |
| Fe a | 0.0315 | 0.0831 | 0.0125 | 0.0114 | 0.0209 | 0.0359 | 0.0227 | 1.79 |
| Fe a | 0.3801 | 0.7912 | 0.4875 | 0.0122 | 0.0126 | 0.0241 | 0.0163 | 1.29 |
| Fe a | 0.7976 | 0.5932 | 0.7106 | 0.0126 | 0.0128 | 0.0240 | 0.0165 | 1.30 |
| Fe a | 0.5486 | 0.1691 | 0.9677 | 0.0107 | 0.0206 | 0.0268 | 0.0194 | 1.53 |
| Fe a | 0.9534 | 0.3182 | 0.2623 | 0.0124 | 0.0128 | 0.0245 | 0.0166 | 1.31 |
| Co a | 0.4649 | 0.9268 | 0.7104 | 0.0122 | 0.0124 | 0.0237 | 0.0161 | 1.27 |
| Co a | 0.2860 | 0.9841 | 0.2625 | 0.0120 | 0.0127 | 0.0237 | 0.0162 | 1.28 |
| Co a | 0.4712 | 0.8978 | 0.0319 | 0.0131 | 0.0171 | 0.0198 | 0.0167 | 1.31 |
| Co a | 0.7123 | 0.4577 | 0.4876 | 0.0120 | 0.0123 | 0.0234 | 0.0159 | 1.25 |
| Co a | 0.1306 | 0.2590 | 0.7103 | 0.0121 | 0.0123 | 0.0228 | 0.0157 | 1.24 |
| Zn a | 0.0270 | 0.6464 | 0.9509 | 0.0123 | 0.0178 | 0.0205 | 0.0169 | 1.33 |
| Zn a | 0.6204 | 0.6534 | 0.2624 | 0.0149 | 0.0156 | 0.0310 | 0.0205 | 1.62 |
| Zn a | 0.8313 | 0.5287 | 0.0581 | 0.0152 | 0.0200 | 0.0233 | 0.0195 | 1.54 |
| Zn a | 0.6072 | 0.7675 | 0.9217 | 0.0164 | 0.0203 | 0.0277 | 0.0215 | 1.69 |
| Zn a | 0.0470 | 0.1254 | 0.4871 | 0.0150 | 0.0151 | 0.0309 | 0.0203 | 1.61 |
| Br a | 0.3612 | 0.4252 | 0.4344 | 0.0136 | 0.0140 | 0.0183 | 0.0153 | 1.21 |
| Br a | 0.4425 | 0.5626 | 0.6580 | 0.0134 | 0.0136 | 0.0178 | 0.0149 | 1.18 |
| Br a | 0.0644 | 0.4882 | 0.5403 | 0.0134 | 0.0140 | 0.0182 | 0.0152 | 1.20 |
| Br a | 0.1536 | 0.6228 | 0.7630 | 0.0136 | 0.0138 | 0.0182 | 0.0152 | 1.20 |
| Br a | 0.5204 | 0.0335 | 0.8794 | 0.0178 | 0.0249 | 0.0322 | 0.0250 | 1.97 |
| Br a | 0.8800 | 0.9012 | 0.0914 | 0.0158 | 0.0201 | 0.0336 | 0.0232 | 1.83 |
| Br a | 0.2652 | 0.2863 | 0.2097 | 0.0140 | 0.0140 | 0.0185 | 0.0155 | 1.23 |
| Br a | 0.9754 | 0.0152 | 0.3154 | 0.0136 | 0.0140 | 0.0186 | 0.0154 | 1.22 |
| Br a | 0.6915 | 0.0957 | 0.4343 | 0.0135 | 0.0141 | 0.0183 | 0.0153 | 1.21 |
| Br a | 0.7766 | 0.2246 | 0.6582 | 0.0133 | 0.0137 | 0.0179 | 0.0150 | 1.18 |
| Br a | 0.4027 | 0.1598 | 0.5403 | 0.0133 | 0.0140 | 0.0182 | 0.0152 | 1.20 |
| Br a | 0.4815 | 0.2880 | 0.7630 | 0.0136 | 0.0138 | 0.0182 | 0.0152 | 1.20 |
| Br a | 0.8727 | 0.6963 | 0.8755 | 0.0154 | 0.0195 | 0.0345 | 0.0231 | 1.82 |
| Br a | 0.2103 | 0.5111 | 0.0656 | 0.0129 | 0.0173 | 0.0301 | 0.0201 | 1.59 |
| Br a | 0.5946 | 0.9501 | 0.2098 | 0.0137 | 0.0142 | 0.0185 | 0.0155 | 1.22 |
| Br a | 0.3077 | 0.6871 | 0.3156 | 0.0135 | 0.0143 | 0.0182 | 0.0153 | 1.21 |
| Br a | 0.0233 | 0.7578 | 0.4345 | 0.0135 | 0.0142 | 0.0182 | 0.0153 | 1.21 |
| Br a | 0.1124 | 0.8972 | 0.6580 | 0.0134 | 0.0135 | 0.0179 | 0.0150 | 1.18 |
| Br a | 0.7329 | 0.8200 | 0.5405 | 0.0135 | 0.0139 | 0.0182 | 0.0152 | 1.20 |
| Br a | 0.8189 | 0.9626 | 0.7629 | 0.0136 | 0.0139 | 0.0181 | 0.0152 | 1.20 |
| Br a | 0.2184 | 0.4046 | 0.9280 | 0.0161 | 0.0197 | 0.0371 | 0.0243 | 1.92 |
| Br a | 0.5463 | 0.2101 | 0.0984 | 0.0153 | 0.0182 | 0.0264 | 0.0200 | 1.58 |
| Br a | 0.9376 | 0.6242 | 0.2090 | 0.0134 | 0.0146 | 0.0191 | 0.0157 | 1.24 |
| Br a | 0.6394 | 0.3478 | 0.3152 | 0.0134 | 0.0142 | 0.0187 | 0.0154 | 1.22 |

| T (K) | Mean U of O | Mean U of Fe | Mean U of Co | Mean U of Zn | Mean U of Br |
| --- | --- | --- | --- | --- | --- |
| 0 | 0.0036 | 0.0027 | 0.0025 | 0.0027 | 0.0023 |
| 100 | 0.0068 | 0.0067 | 0.0059 | 0.0071 | 0.0061 |
| 200 | 0.0113 | 0.0124 | 0.0109 | 0.0133 | 0.0115 |
| 300 | 0.0161 | 0.0183 | 0.0161 | 0.0197 | 0.0171 |
| 400 | 0.0210 | 0.0243 | 0.0213 | 0.0262 | 0.0227 |
| 600 | 0.0310 | 0.0362 | 0.0319 | 0.0392 | 0.0339 |
| 900 | 0.0462 | 0.0542 | 0.0477 | 0.0587 | 0.0508 |

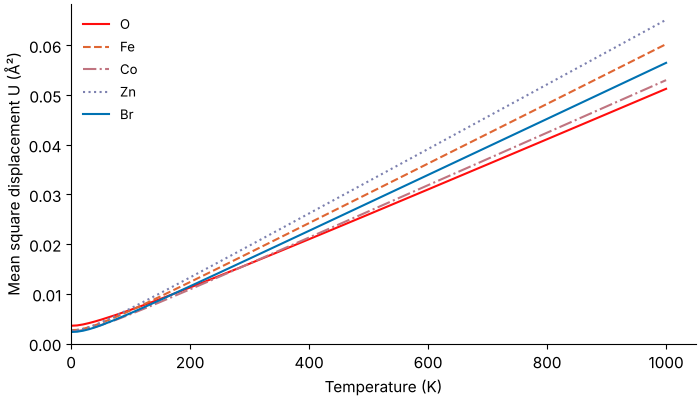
The harmonic mean square displacement along one direction in S526, averaged over directions and over each element's atoms. What remains at 0 K is zero-point motion.

#### The strongest X-ray line, worked through

For 0 0 4, d = 6.9482 Å, so 2θ = 12.73° and sin θ/λ = 0.0720 per Å. Each element's sum is over its atoms in the calculated cell of 42, and holds their phases and thermal factors.

| Element | f (electrons) | Sum, real part | Imaginary part |
| --- | --- | --- | --- |
| O | 7.59 | 2.827 | −0.907 |
| Fe | 24.67 | 4.053 | −1.246 |
| Co | 25.71 | 3.651 | −0.949 |
| Zn | 28.84 | 1.930 | −0.876 |
| Br | 33.59 | −0.225 | 0.009 |

Adding f times each sum gives |F| = 277.4 electrons. The line's strength is |F|² times the number of equivalent reflections, 2, times the Lorentz and polarisation factor (1 + cos²2θ)/(sin²θ·cos θ) = 159.8. Neutrons have the same form without the factor 1 + cos²2θ.

#### Lines

From 2θ = 3.1° to 70°, 358 distinct reflections reach 1% of the strongest for X-rays or for neutrons. These are the 150 strongest. Reflections that overlap are listed apart.

| h k l | d (Å) | 2θ (°) | Equivalents | X-ray F (electrons) | X-ray strength (strongest = 100) | Neutron F (fm) | Neutron strength (strongest = 100) |
| --- | --- | --- | --- | --- | --- | --- | --- |
| 0 0 1 | 27.7927 | 3.18 | 2 | 17.5 | 6.5 | 14.4 | 55.3 |
| 0 0 2 | 13.8964 | 6.36 | 2 | 21.2 | 2.4 | 22.8 | 34.9 |
| 0 0 3 | 9.2642 | 9.54 | 2 | 68.9 | 11.1 | 31.2 | 28.9 |
| 0 0 4 | 6.9482 | 12.73 | 2 | 277.4 | 100.0 | 77.2 | 100.0 |
| 0 1 −1 | 5.6322 | 15.72 | 2 | 41.9 | 1.5 | 20.4 | 4.6 |
| 1 0 0 | 5.6100 | 15.78 | 2 | 37.1 | 1.2 | 17.9 | 3.5 |
| 1 0 −1 | 5.5840 | 15.86 | 2 | 33.5 | 0.9 | 20.9 | 4.7 |
| 0 0 5 | 5.5585 | 15.93 | 2 | 258.0 | 54.8 | 36.3 | 14.2 |
| −1 1 1 | 5.4518 | 16.25 | 2 | 31.1 | 0.8 | 20.2 | 4.2 |
| 0 1 −2 | 5.4361 | 16.29 | 2 | 38.5 | 1.2 | 26.9 | 7.4 |
| 1 0 −3 | 4.9733 | 17.82 | 2 | 6.4 | 0.0 | 18.9 | 3.1 |
| 1 −1 3 | 4.8958 | 18.11 | 2 | 38.7 | 0.9 | 19.3 | 3.1 |
| 0 0 6 | 4.6321 | 19.14 | 2 | 114.7 | 7.4 | 8.5 | 0.5 |
| 0 0 7 | 3.9704 | 22.37 | 2 | 111.5 | 5.1 | 10.2 | 0.6 |
| 0 0 8 | 3.4741 | 25.62 | 2 | 141.2 | 6.1 | 12.5 | 0.7 |
| 0 1 6 | 3.3745 | 26.39 | 2 | 108.9 | 3.4 | 42.7 | 7.4 |
| 1 0 −7 | 3.3668 | 26.45 | 2 | 28.3 | 0.2 | 32.9 | 4.4 |
| 1 −1 7 | 3.3109 | 26.91 | 2 | 64.0 | 1.1 | 35.4 | 4.9 |
| 1 1 −1 | 3.2600 | 27.33 | 2 | 146.1 | 5.7 | 29.1 | 3.2 |
| 2 −1 0 | 3.2391 | 27.51 | 2 | 176.6 | 8.3 | 41.3 | 6.4 |
| 1 1 0 | 3.2382 | 27.52 | 2 | 190.5 | 9.6 | 37.6 | 5.3 |
| −2 1 1 | 3.2245 | 27.64 | 2 | 177.1 | 8.2 | 40.1 | 6.0 |
| 1 −2 2 | 3.2227 | 27.66 | 2 | 111.2 | 3.2 | 20.9 | 1.6 |
| 1 1 1 | 3.1746 | 28.09 | 2 | 210.5 | 11.2 | 47.3 | 8.0 |
| −2 1 2 | 3.1681 | 28.14 | 2 | 107.2 | 2.9 | 29.7 | 3.2 |
| 1 −2 3 | 3.1526 | 28.29 | 2 | 173.3 | 7.5 | 45.5 | 7.3 |
| 0 1 −8 | 3.1295 | 28.50 | 2 | 88.0 | 1.9 | 37.0 | 4.8 |
| −1 2 2 | 3.0885 | 28.89 | 2 | 110.4 | 2.9 | 31.5 | 3.4 |
| 0 0 9 | 3.0881 | 28.89 | 2 | 353.2 | 29.8 | 96.5 | 31.7 |
| 1 1 2 | 3.0761 | 29.00 | 2 | 126.1 | 3.8 | 23.5 | 1.9 |
| 0 1 7 | 3.0684 | 29.08 | 2 | 130.1 | 4.0 | 32.3 | 3.5 |
| 1 −2 4 | 3.0494 | 29.26 | 2 | 164.0 | 6.2 | 37.0 | 4.5 |
| 2 −1 3 | 3.0394 | 29.36 | 2 | 199.4 | 9.2 | 43.6 | 6.3 |
| −1 2 3 | 2.9689 | 30.08 | 2 | 147.1 | 4.7 | 31.5 | 3.1 |
| −2 1 4 | 2.9577 | 30.19 | 2 | 464.1 | 46.7 | 107.0 | 35.9 |
| 1 1 3 | 2.9525 | 30.25 | 2 | 432.7 | 40.5 | 106.1 | 35.2 |
| 1 1 −5 | 2.9502 | 30.27 | 2 | 227.9 | 11.2 | 56.9 | 10.1 |
| 1 −2 5 | 2.9229 | 30.56 | 2 | 451.3 | 43.1 | 106.7 | 34.8 |
| 2 −1 4 | 2.9143 | 30.65 | 2 | 340.1 | 24.3 | 81.6 | 20.3 |
| 0 1 −9 | 2.8566 | 31.29 | 2 | 107.7 | 2.3 | 37.5 | 4.1 |
| −1 2 4 | 2.8324 | 31.56 | 2 | 601.9 | 71.5 | 145.5 | 61.0 |
| −2 1 5 | 2.8224 | 31.68 | 2 | 129.6 | 3.3 | 33.5 | 3.2 |
| 1 1 4 | 2.8133 | 31.78 | 2 | 202.4 | 8.0 | 53.3 | 8.1 |
| 1 1 −6 | 2.8109 | 31.81 | 2 | 639.0 | 79.2 | 153.3 | 66.7 |
| 0 1 8 | 2.8038 | 31.89 | 2 | 144.4 | 4.0 | 32.4 | 3.0 |
| 2 −2 1 | 2.8030 | 31.90 | 2 | 84.8 | 1.4 | 35.4 | 3.6 |
| 1 −2 6 | 2.7825 | 32.14 | 2 | 203.4 | 7.8 | 54.3 | 8.2 |
| −2 2 1 | 2.7783 | 32.19 | 2 | 103.2 | 2.0 | 50.8 | 7.2 |
| 2 −1 5 | 2.7754 | 32.23 | 2 | 528.8 | 52.7 | 123.0 | 42.0 |
| 2 −2 2 | 2.7733 | 32.25 | 2 | 82.5 | 1.3 | 36.2 | 3.6 |
| 1 −1 9 | 2.7575 | 32.44 | 2 | 140.9 | 3.7 | 48.6 | 6.5 |
| 0 2 1 | 2.7563 | 32.46 | 2 | 70.4 | 0.9 | 40.6 | 4.5 |
| 2 0 −3 | 2.7445 | 32.60 | 2 | 78.3 | 1.1 | 42.1 | 4.8 |
| 2 −2 3 | 2.7181 | 32.93 | 2 | 65.9 | 0.8 | 35.5 | 3.4 |
| −1 2 5 | 2.6876 | 33.31 | 2 | 185.1 | 6.0 | 40.8 | 4.3 |
| −2 1 6 | 2.6789 | 33.42 | 2 | 180.4 | 5.7 | 46.5 | 5.6 |
| 1 1 5 | 2.6672 | 33.57 | 2 | 170.5 | 5.0 | 43.0 | 4.7 |
| 1 −2 7 | 2.6366 | 33.97 | 2 | 150.3 | 3.8 | 40.3 | 4.1 |
| 2 −1 6 | 2.6308 | 34.05 | 2 | 187.5 | 5.9 | 44.7 | 5.0 |
| 0 2 3 | 2.5971 | 34.51 | 2 | 84.6 | 1.2 | 35.4 | 3.1 |
| 0 1 9 | 2.5753 | 34.81 | 2 | 122.5 | 2.4 | 40.9 | 4.0 |
| 1 −1 10 | 2.5356 | 35.37 | 2 | 140.9 | 3.1 | 41.9 | 4.1 |
| −2 1 7 | 2.5339 | 35.40 | 2 | 269.0 | 11.1 | 65.0 | 9.9 |
| 1 1 6 | 2.5208 | 35.59 | 2 | 188.0 | 5.4 | 41.9 | 4.1 |
| 1 −2 8 | 2.4912 | 36.02 | 2 | 200.0 | 5.9 | 47.4 | 5.1 |
| 2 −1 7 | 2.4865 | 36.09 | 2 | 180.0 | 4.8 | 45.5 | 4.7 |
| −1 2 7 | 2.3988 | 37.46 | 2 | 423.2 | 24.3 | 105.3 | 23.3 |
| 1 1 7 | 2.3784 | 37.79 | 2 | 137.2 | 2.5 | 44.3 | 4.1 |
| 1 1 −9 | 2.3761 | 37.83 | 2 | 477.5 | 30.3 | 123.6 | 31.5 |
| 2 −1 8 | 2.3467 | 38.33 | 2 | 393.6 | 20.0 | 99.8 | 20.1 |
| 1 −1 11 | 2.3430 | 38.39 | 2 | 135.1 | 2.3 | 47.3 | 4.5 |
| −1 2 8 | 2.2626 | 39.81 | 2 | 205.7 | 5.0 | 55.4 | 5.8 |
| 1 1 8 | 2.2430 | 40.17 | 2 | 200.4 | 4.7 | 64.3 | 7.7 |
| 1 1 −10 | 2.2408 | 40.21 | 2 | 172.1 | 3.4 | 46.8 | 4.0 |
| 1 −2 10 | 2.2170 | 40.66 | 2 | 243.7 | 6.7 | 68.7 | 8.6 |
| −2 1 10 | 2.1297 | 42.41 | 2 | 387.2 | 15.4 | 101.3 | 17.3 |
| 1 1 9 | 2.1160 | 42.70 | 2 | 375.3 | 14.3 | 91.0 | 13.8 |
| −1 1 12 | 2.1080 | 42.87 | 2 | 132.5 | 1.8 | 49.4 | 4.0 |
| 1 −2 11 | 2.0920 | 43.21 | 2 | 374.7 | 13.9 | 94.5 | 14.5 |
| 2 −1 10 | 2.0894 | 43.27 | 2 | 163.1 | 2.6 | 44.6 | 3.2 |
| −1 2 10 | 2.0153 | 44.94 | 2 | 183.4 | 3.0 | 58.6 | 5.2 |
| 1 1 −12 | 1.9961 | 45.40 | 2 | 221.6 | 4.3 | 67.0 | 6.7 |
| 2 −1 11 | 1.9738 | 45.94 | 2 | 202.6 | 3.5 | 53.9 | 4.2 |
| −3 1 7 | 1.9040 | 47.73 | 2 | 110.6 | 1.0 | 54.4 | 4.1 |
| 1 1 11 | 1.8890 | 48.13 | 2 | 199.0 | 3.1 | 67.0 | 6.1 |
| 0 3 −2 | 1.8833 | 48.29 | 2 | 725.0 | 40.4 | 197.9 | 52.6 |
| 0 3 −1 | 1.8805 | 48.36 | 2 | 231.5 | 4.1 | 64.4 | 5.6 |
| 3 0 −1 | 1.8756 | 48.50 | 2 | 657.2 | 32.9 | 178.8 | 42.7 |
| 3 0 −2 | 1.8727 | 48.58 | 2 | 326.7 | 8.1 | 91.8 | 11.2 |
| −2 3 6 | 1.8719 | 48.60 | 2 | 105.9 | 0.8 | 53.2 | 3.8 |
| 3 −3 1 | 1.8712 | 48.62 | 2 | 603.8 | 27.6 | 166.2 | 36.7 |
| 3 −3 0 | 1.8698 | 48.66 | 2 | 426.8 | 13.8 | 121.4 | 19.6 |
| 1 −2 13 | 1.8687 | 48.69 | 2 | 286.5 | 6.2 | 76.0 | 7.7 |
| 2 −1 12 | 1.8670 | 48.73 | 2 | 220.4 | 3.7 | 56.8 | 4.3 |
| 3 0 −3 | 1.8613 | 48.89 | 2 | 183.0 | 2.5 | 49.8 | 3.3 |
| 3 0 3 | 1.8060 | 50.50 | 2 | 222.9 | 3.4 | 58.9 | 4.3 |
| −1 2 12 | 1.8034 | 50.57 | 2 | 217.2 | 3.3 | 53.2 | 3.5 |
| −2 1 13 | 1.8003 | 50.66 | 2 | 424.3 | 12.4 | 119.3 | 17.6 |
| 3 −3 5 | 1.7965 | 50.78 | 2 | 233.3 | 3.7 | 68.7 | 5.8 |
| 0 3 3 | 1.7904 | 50.96 | 2 | 257.5 | 4.5 | 68.4 | 5.7 |
| 1 1 12 | 1.7886 | 51.02 | 2 | 430.6 | 12.6 | 117.7 | 17.0 |
| 1 1 −14 | 1.7869 | 51.07 | 2 | 196.9 | 2.6 | 50.1 | 3.1 |
| −3 3 4 | 1.7858 | 51.11 | 2 | 256.1 | 4.4 | 76.1 | 7.1 |
| 3 0 −6 | 1.7829 | 51.20 | 2 | 284.5 | 5.4 | 80.3 | 7.9 |
| 0 3 −7 | 1.7770 | 51.38 | 2 | 166.4 | 1.8 | 56.3 | 3.8 |
| 1 −2 14 | 1.7700 | 51.60 | 2 | 378.8 | 9.5 | 110.1 | 14.6 |
| 2 −1 13 | 1.7687 | 51.64 | 2 | 182.1 | 2.2 | 51.4 | 3.2 |
| 2 0 −13 | 1.7680 | 51.66 | 2 | 101.8 | 0.7 | 51.1 | 3.1 |
| −1 2 13 | 1.7100 | 53.55 | 2 | 304.3 | 5.6 | 90.4 | 9.2 |
| −2 1 14 | 1.7073 | 53.64 | 2 | 248.7 | 3.7 | 67.8 | 5.2 |
| 1 1 13 | 1.6963 | 54.01 | 2 | 186.5 | 2.1 | 51.8 | 3.0 |
| 1 1 −15 | 1.6948 | 54.07 | 2 | 334.6 | 6.7 | 100.3 | 11.2 |
| 2 −1 14 | 1.6782 | 54.64 | 2 | 315.6 | 5.8 | 97.4 | 10.4 |
| 0 3 −10 | 1.6471 | 55.76 | 2 | 167.7 | 1.6 | 55.3 | 3.2 |
| 0 0 17 | 1.6349 | 56.22 | 2 | 198.5 | 2.1 | 53.5 | 3.0 |
| 3 −3 9 | 1.6319 | 56.33 | 2 | 241.6 | 3.2 | 73.6 | 5.7 |
| 2 2 −3 | 1.6271 | 56.51 | 2 | 154.7 | 1.3 | 56.4 | 3.3 |
| 2 2 −4 | 1.6187 | 56.83 | 2 | 148.3 | 1.2 | 59.1 | 3.6 |
| −3 3 8 | 1.6168 | 56.91 | 2 | 297.3 | 4.7 | 77.9 | 6.2 |
| 0 3 7 | 1.6168 | 56.91 | 2 | 262.6 | 3.6 | 77.0 | 6.1 |
| 4 −2 1 | 1.6150 | 56.97 | 2 | 163.3 | 1.4 | 60.1 | 3.7 |
| 1 1 14 | 1.6115 | 57.11 | 2 | 154.0 | 1.2 | 58.5 | 3.5 |
| 3 0 −10 | 1.6107 | 57.14 | 2 | 312.2 | 5.1 | 87.6 | 7.8 |
| 4 −2 2 | 1.6051 | 57.36 | 2 | 187.4 | 1.8 | 71.2 | 5.2 |
| 0 3 −11 | 1.5991 | 57.59 | 2 | 240.1 | 3.0 | 56.8 | 3.3 |
| 3 0 8 | 1.5956 | 57.73 | 2 | 246.8 | 3.1 | 67.1 | 4.5 |
| −2 4 2 | 1.5906 | 57.93 | 2 | 304.0 | 4.7 | 70.9 | 5.0 |
| 4 −2 3 | 1.5902 | 57.95 | 2 | 268.7 | 3.7 | 93.6 | 8.8 |
| 2 2 2 | 1.5873 | 58.06 | 2 | 191.4 | 1.9 | 77.9 | 6.0 |
| 2 2 −6 | 1.5866 | 58.09 | 2 | 310.9 | 4.9 | 80.3 | 6.4 |
| 3 −3 10 | 1.5844 | 58.18 | 2 | 192.8 | 1.9 | 55.6 | 3.1 |
| −4 2 4 | 1.5841 | 58.19 | 2 | 158.5 | 1.3 | 64.0 | 4.1 |
| 2 −4 6 | 1.5763 | 58.51 | 2 | 319.9 | 5.1 | 100.8 | 10.0 |
| 4 −2 4 | 1.5706 | 58.74 | 2 | 239.1 | 2.8 | 59.0 | 3.4 |
| −2 4 3 | 1.5694 | 58.79 | 2 | 164.7 | 1.3 | 65.1 | 4.1 |
| 2 2 3 | 1.5646 | 58.99 | 2 | 411.7 | 8.3 | 98.8 | 9.5 |
| −4 2 5 | 1.5630 | 59.05 | 2 | 341.4 | 5.7 | 86.4 | 7.2 |
| 2 −4 7 | 1.5523 | 59.50 | 2 | 349.9 | 5.9 | 97.4 | 9.1 |
| −2 4 4 | 1.5442 | 59.84 | 2 | 149.8 | 1.1 | 67.1 | 4.3 |
| 0 0 18 | 1.5440 | 59.85 | 2 | 519.2 | 12.7 | 160.3 | 24.5 |
| −4 2 6 | 1.5381 | 60.11 | 2 | 264.6 | 3.3 | 90.9 | 7.8 |
| 2 −4 9 | 1.4942 | 62.06 | 2 | 204.6 | 1.8 | 59.1 | 3.1 |
| −4 2 8 | 1.4789 | 62.78 | 2 | 267.7 | 3.0 | 99.8 | 8.8 |
| 2 2 6 | 1.4762 | 62.91 | 2 | 356.4 | 5.4 | 120.7 | 12.9 |
| 2 −4 10 | 1.4614 | 63.62 | 2 | 261.4 | 2.8 | 86.3 | 6.5 |
| −4 2 9 | 1.4458 | 64.39 | 2 | 238.8 | 2.3 | 60.0 | 3.1 |
| 4 −2 9 | 1.4230 | 65.55 | 2 | 275.4 | 2.9 | 75.3 | 4.7 |
| −2 4 8 | 1.4162 | 65.90 | 2 | 287.9 | 3.2 | 111.4 | 10.3 |
| 2 2 −12 | 1.4054 | 66.47 | 2 | 257.3 | 2.5 | 82.5 | 5.6 |
| 4 −2 10 | 1.3877 | 67.43 | 2 | 191.5 | 1.3 | 73.3 | 4.3 |

### Limits

As a test, six supercells were drawn from the harmonic phonons' own distribution of displacements, with zero-point motion. This is the rms force that the harmonic constants miss in them, as a share of the whole, at the first of 100, 300 and 600 K where it passes 40%. A large share need not shift an element's mean frequency much.

| T (K) | All atoms of S526 | O | Fe | Co | Zn | Br |
| --- | --- | --- | --- | --- | --- | --- |
| 600 | 42% | 39% | 43% | 42% | 48% | 41% |

Texture, absorption, anomalous scattering and diffuse scattering are left out. The neutron pattern is the nuclei's alone, with no magnetic lines. In S526 42% of the rms force at 600 K isn't harmonic, so its values at that temperature and above are rough. No separate long-range electric term is added to the phonons, so the splitting of longitudinal from transverse optical modes is missing at Γ and rough near it. Fluorescence from Co and Fe would raise the background at this wavelength (copper Kα₁).

## Local structure and the atoms' vibrations of polymorph S526

The phonons here are calculated in the learned interatomic potential that was used for the structure search.

Total scattering and X-ray absorption fine structure see distances between atoms, blurred by vibration. Neighbours tend to move together, so the blur is less than their separate motions would give. For two atoms joined by the unit vector d, the mean square relative displacement is σ² = d·U₁·d + d·U₂·d − 2⟨(d·u₁)(d·u₂)⟩, where U is an atom's own mean square displacement and the last term is summed over all the phonons with their phases.

### Polymorph S526

The phonons are the learned potential's, from a supercell of 378 atoms and a mesh of 12×12×2 wave vectors. Distances are those of its static structure, with no thermal expansion.

#### Near contacts

Each row is a set of contacts that symmetry makes equal, in the first shell of its two elements. Two elements are listed if their shortest distance is within 1.25 times the larger of their nearest-neighbour distances. A shell ends at the widest gap in their distances that begins within 1.35 times the shortest. σ² is in Å². The last column is the share of the two atoms' separate motion at 300 K that their moving together removes.

| Pair | Length (Å) | In the primitive cell | σ² at 20 K | σ² at 100 K | σ² at 200 K | σ² at 300 K | σ² at 450 K | σ² at 600 K | Correlation |
| --- | --- | --- | --- | --- | --- | --- | --- | --- | --- |
| Fe–O | 1.867 | 1 | 0.0023 | 0.0023 | 0.0025 | 0.0028 | 0.0034 | 0.0041 | 90% |
| Fe–O | 1.932 | 1 | 0.0027 | 0.0027 | 0.0030 | 0.0035 | 0.0045 | 0.0056 | 87% |
| Fe–O | 1.966 | 1 | 0.0029 | 0.0029 | 0.0033 | 0.0039 | 0.0051 | 0.0064 | 85% |
| Fe–O | 1.982 | 1 | 0.0030 | 0.0031 | 0.0035 | 0.0042 | 0.0055 | 0.0069 | 82% |
| Fe–O | 2.264 | 1 | 0.0059 | 0.0081 | 0.0128 | 0.0180 | 0.0262 | 0.0345 | 57% |
| Co–O | 1.944 | 1 | 0.0028 | 0.0029 | 0.0032 | 0.0038 | 0.0050 | 0.0063 | 87% |
| Co–O | 2.011 | 1 | 0.0033 | 0.0035 | 0.0042 | 0.0052 | 0.0070 | 0.0089 | 84% |
| Zn–O | 1.907 | 1 | 0.0025 | 0.0026 | 0.0029 | 0.0034 | 0.0043 | 0.0054 | 92% |
| Zn–O | 1.908 | 1 | 0.0025 | 0.0026 | 0.0029 | 0.0034 | 0.0043 | 0.0054 | 88% |
| Zn–O | 1.960 | 1 | 0.0029 | 0.0030 | 0.0035 | 0.0042 | 0.0056 | 0.0070 | 89% |
| Zn–O | 1.994 | 1 | 0.0032 | 0.0033 | 0.0039 | 0.0048 | 0.0064 | 0.0081 | 84% |
| Fe–Br | 2.479 | 1 | 0.0023 | 0.0026 | 0.0038 | 0.0052 | 0.0074 | 0.0097 | 87% |
| Fe–Br | 2.532 | 1 | 0.0027 | 0.0032 | 0.0047 | 0.0066 | 0.0096 | 0.0126 | 86% |
| Fe–Br | 2.605 | 1 | 0.0031 | 0.0040 | 0.0064 | 0.0091 | 0.0134 | 0.0177 | 70% |
| Fe–Br | 2.609 | 1 | 0.0031 | 0.0040 | 0.0065 | 0.0092 | 0.0135 | 0.0178 | 70% |
| Fe–Br | 2.610 | 1 | 0.0031 | 0.0041 | 0.0065 | 0.0093 | 0.0136 | 0.0180 | 70% |
| Fe–Br | 2.610 | 1 | 0.0031 | 0.0040 | 0.0065 | 0.0092 | 0.0135 | 0.0178 | 70% |
| Fe–Br | 2.611 | 1 | 0.0031 | 0.0041 | 0.0066 | 0.0094 | 0.0137 | 0.0182 | 70% |
| Fe–Br | 2.611 | 1 | 0.0031 | 0.0041 | 0.0065 | 0.0092 | 0.0135 | 0.0178 | 70% |
| Fe–Br | 2.612 | 1 | 0.0032 | 0.0041 | 0.0066 | 0.0094 | 0.0138 | 0.0182 | 70% |
| Fe–Br | 2.612 | 1 | 0.0031 | 0.0041 | 0.0066 | 0.0094 | 0.0137 | 0.0181 | 70% |
| Fe–Br | 2.612 | 1 | 0.0032 | 0.0041 | 0.0065 | 0.0093 | 0.0137 | 0.0181 | 70% |
| Fe–Br | 2.612 | 1 | 0.0031 | 0.0041 | 0.0065 | 0.0093 | 0.0136 | 0.0180 | 71% |
| Fe–Br | 2.614 | 1 | 0.0032 | 0.0041 | 0.0066 | 0.0094 | 0.0138 | 0.0182 | 70% |
| Fe–Br | 2.615 | 1 | 0.0032 | 0.0042 | 0.0067 | 0.0095 | 0.0140 | 0.0185 | 70% |
| Fe–Br | 2.622 | 1 | 0.0032 | 0.0042 | 0.0067 | 0.0096 | 0.0141 | 0.0186 | 69% |
| Fe–Br | 2.623 | 1 | 0.0032 | 0.0042 | 0.0068 | 0.0098 | 0.0143 | 0.0189 | 68% |
| Fe–Br | 2.623 | 1 | 0.0032 | 0.0042 | 0.0068 | 0.0097 | 0.0143 | 0.0189 | 69% |
| Fe–Br | 2.624 | 1 | 0.0032 | 0.0043 | 0.0069 | 0.0099 | 0.0144 | 0.0191 | 68% |
| Fe–Br | 2.624 | 1 | 0.0032 | 0.0043 | 0.0069 | 0.0099 | 0.0144 | 0.0191 | 69% |
| Fe–Br | 2.631 | 1 | 0.0033 | 0.0044 | 0.0072 | 0.0102 | 0.0150 | 0.0199 | 68% |
| Fe–Br | 2.723 | 1 | 0.0044 | 0.0073 | 0.0130 | 0.0190 | 0.0281 | 0.0373 | 64% |
| Co–Br | 2.438 | 1 | 0.0023 | 0.0025 | 0.0035 | 0.0048 | 0.0069 | 0.0091 | 87% |
| Co–Br | 2.465 | 1 | 0.0023 | 0.0027 | 0.0039 | 0.0054 | 0.0078 | 0.0102 | 80% |
| Co–Br | 2.585 | 1 | 0.0031 | 0.0041 | 0.0065 | 0.0093 | 0.0136 | 0.0180 | 70% |
| Co–Br | 2.585 | 1 | 0.0031 | 0.0040 | 0.0065 | 0.0092 | 0.0135 | 0.0178 | 69% |
| Co–Br | 2.586 | 1 | 0.0031 | 0.0041 | 0.0066 | 0.0094 | 0.0138 | 0.0183 | 69% |
| Co–Br | 2.586 | 1 | 0.0031 | 0.0041 | 0.0065 | 0.0093 | 0.0136 | 0.0180 | 69% |
| Co–Br | 2.586 | 1 | 0.0031 | 0.0040 | 0.0065 | 0.0093 | 0.0136 | 0.0179 | 69% |
| Co–Br | 2.587 | 1 | 0.0031 | 0.0041 | 0.0067 | 0.0095 | 0.0139 | 0.0184 | 70% |
| Co–Br | 2.587 | 1 | 0.0031 | 0.0041 | 0.0066 | 0.0094 | 0.0138 | 0.0183 | 69% |
| Co–Br | 2.587 | 1 | 0.0031 | 0.0041 | 0.0066 | 0.0094 | 0.0138 | 0.0182 | 69% |
| Co–Br | 2.587 | 1 | 0.0031 | 0.0041 | 0.0066 | 0.0093 | 0.0137 | 0.0181 | 69% |
| Co–Br | 2.588 | 1 | 0.0031 | 0.0041 | 0.0066 | 0.0094 | 0.0138 | 0.0183 | 69% |
| Co–Br | 2.588 | 1 | 0.0032 | 0.0041 | 0.0067 | 0.0096 | 0.0140 | 0.0185 | 69% |
| Co–Br | 2.588 | 1 | 0.0031 | 0.0041 | 0.0067 | 0.0095 | 0.0139 | 0.0184 | 69% |
| Co–Br | 2.588 | 1 | 0.0031 | 0.0041 | 0.0067 | 0.0095 | 0.0139 | 0.0184 | 69% |
| Co–Br | 2.589 | 1 | 0.0032 | 0.0041 | 0.0067 | 0.0095 | 0.0140 | 0.0185 | 69% |
| Co–Br | 2.591 | 1 | 0.0032 | 0.0042 | 0.0067 | 0.0096 | 0.0141 | 0.0187 | 69% |
| Co–Br | 2.595 | 1 | 0.0032 | 0.0043 | 0.0070 | 0.0100 | 0.0147 | 0.0194 | 69% |
| Co–Br | 2.596 | 1 | 0.0032 | 0.0042 | 0.0069 | 0.0098 | 0.0144 | 0.0190 | 68% |
| Co–Br | 2.596 | 1 | 0.0032 | 0.0042 | 0.0068 | 0.0098 | 0.0143 | 0.0189 | 68% |
| Co–Br | 2.597 | 1 | 0.0032 | 0.0043 | 0.0069 | 0.0099 | 0.0146 | 0.0193 | 67% |
| Co–Br | 2.597 | 1 | 0.0032 | 0.0043 | 0.0069 | 0.0099 | 0.0145 | 0.0192 | 68% |
| Co–Br | 2.598 | 1 | 0.0032 | 0.0043 | 0.0070 | 0.0100 | 0.0146 | 0.0193 | 67% |
| Co–Br | 2.599 | 1 | 0.0032 | 0.0043 | 0.0070 | 0.0100 | 0.0147 | 0.0195 | 67% |
| Co–Br | 2.600 | 1 | 0.0033 | 0.0043 | 0.0070 | 0.0101 | 0.0148 | 0.0195 | 68% |
| Co–Br | 2.600 | 1 | 0.0032 | 0.0043 | 0.0070 | 0.0100 | 0.0146 | 0.0194 | 67% |
| Zn–Br | 2.368 | 1 | 0.0020 | 0.0021 | 0.0029 | 0.0040 | 0.0057 | 0.0074 | 88% |
| Zn–Br | 2.374 | 1 | 0.0020 | 0.0022 | 0.0031 | 0.0042 | 0.0060 | 0.0079 | 87% |
| Zn–Br | 2.386 | 1 | 0.0021 | 0.0023 | 0.0032 | 0.0044 | 0.0063 | 0.0083 | 86% |
| Zn–Br | 2.404 | 1 | 0.0022 | 0.0024 | 0.0035 | 0.0047 | 0.0068 | 0.0089 | 88% |
| Zn–Br | 2.415 | 1 | 0.0023 | 0.0026 | 0.0038 | 0.0053 | 0.0076 | 0.0100 | 89% |
| Zn–Br | 2.451 | 1 | 0.0025 | 0.0030 | 0.0046 | 0.0064 | 0.0093 | 0.0123 | 81% |
| Zn–Br | 2.475 | 1 | 0.0027 | 0.0033 | 0.0051 | 0.0072 | 0.0105 | 0.0139 | 83% |
| Zn–Br | 2.535 | 1 | 0.0031 | 0.0041 | 0.0067 | 0.0097 | 0.0142 | 0.0188 | 76% |
| Zn–Br | 2.591 | 1 | 0.0035 | 0.0050 | 0.0085 | 0.0123 | 0.0182 | 0.0241 | 65% |
| Zn–Br | 2.596 | 1 | 0.0035 | 0.0052 | 0.0088 | 0.0128 | 0.0188 | 0.0249 | 64% |
| Zn–Br | 2.598 | 1 | 0.0036 | 0.0053 | 0.0090 | 0.0130 | 0.0192 | 0.0254 | 64% |
| Zn–Br | 2.599 | 1 | 0.0036 | 0.0053 | 0.0091 | 0.0131 | 0.0194 | 0.0257 | 64% |
| Zn–Br | 2.599 | 1 | 0.0036 | 0.0053 | 0.0090 | 0.0130 | 0.0192 | 0.0255 | 63% |
| Zn–Br | 2.600 | 1 | 0.0036 | 0.0053 | 0.0091 | 0.0132 | 0.0194 | 0.0257 | 63% |
| Zn–Br | 2.602 | 1 | 0.0036 | 0.0054 | 0.0092 | 0.0133 | 0.0197 | 0.0261 | 62% |
| Zn–Br | 2.610 | 1 | 0.0037 | 0.0056 | 0.0096 | 0.0139 | 0.0206 | 0.0273 | 62% |
| Zn–Br | 2.612 | 1 | 0.0037 | 0.0056 | 0.0097 | 0.0141 | 0.0208 | 0.0276 | 61% |
| Zn–Br | 2.614 | 1 | 0.0038 | 0.0057 | 0.0099 | 0.0143 | 0.0212 | 0.0281 | 61% |
| Zn–Br | 2.615 | 1 | 0.0038 | 0.0057 | 0.0099 | 0.0143 | 0.0212 | 0.0281 | 61% |
| Zn–Br | 2.619 | 1 | 0.0038 | 0.0059 | 0.0102 | 0.0148 | 0.0219 | 0.0291 | 61% |

Where a shell is narrow, a measurement sees its thermal σ² and the static variance of its lengths added together. By kind, and split at any gap of over 0.2 Å, these are:

| Pair | Contacts in the primitive cell | Mean length (Å) | Static variance (Å²) | Thermal σ² at 20 K (Å²) | At 300 K | Range of lengths (Å) | Range of σ² at 300 K |
| --- | --- | --- | --- | --- | --- | --- | --- |
| Fe–O from 1.87 Å | 4 | 1.937 | 0.0019 | 0.0027 | 0.0036 | 1.867 to 1.982 | 0.0028 to 0.0042 |
| Fe–O from 2.26 Å | 1 | 2.264 | 0.0000 | 0.0059 | 0.0180 | 2.264 to 2.264 | 0.0180 to 0.0180 |
| Co–O | 2 | 1.978 | 0.0011 | 0.0031 | 0.0045 | 1.944 to 2.011 | 0.0038 to 0.0052 |
| Zn–O | 4 | 1.942 | 0.0014 | 0.0028 | 0.0039 | 1.907 to 1.994 | 0.0034 to 0.0048 |
| Fe–Br | 21 | 2.610 | 0.0018 | 0.0032 | 0.0096 | 2.479 to 2.723 | 0.0052 to 0.0190 |
| Co–Br | 26 | 2.580 | 0.0014 | 0.0031 | 0.0093 | 2.438 to 2.600 | 0.0048 to 0.0101 |
| Zn–Br | 20 | 2.533 | 0.0089 | 0.0031 | 0.0104 | 2.368 to 2.619 | 0.0040 to 0.0148 |

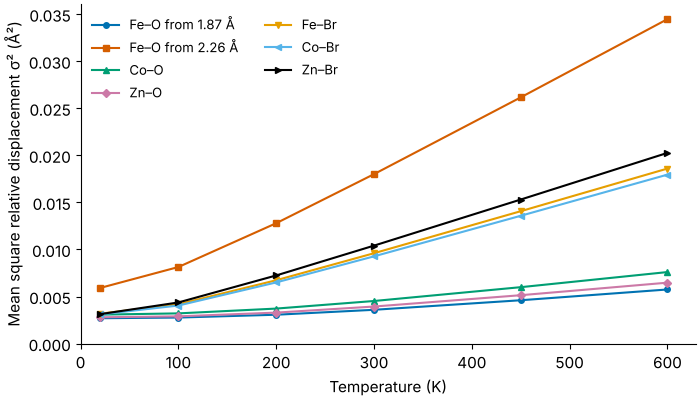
The mean σ² of each kind of near contact in S526. A stiff bond has a small value that rises slowly.

#### Pair distribution

Every pair within 13.5 Å adds a Gaussian of variance σ² at its distance. With ρᵢⱼ(r) the pairs of two elements per Å and per atom, each counted from both of its atoms, ρ the atoms per Å³ and w an element's weight, G(r) = Σ wᵢ·wⱼ·ρᵢⱼ(r)/(⟨w⟩²·r) − 4πr·ρ. Here ρ = 1/23.831. For X-rays w is taken as the atomic number, and for neutrons it is the natural element's scattering length in pymatgen's table. At 300 K, in 1/Å²:

| r (Å) | X-rays | neutrons |
| --- | --- | --- |
| 1.20 | −0.63 | −0.63 |
| 1.30 | −0.69 | −0.69 |
| 1.40 | −0.74 | −0.74 |
| 1.50 | −0.79 | −0.79 |
| 1.60 | −0.84 | −0.84 |
| 1.70 | −0.90 | −0.89 |
| 1.80 | −0.90 | −0.73 |
| 1.90 | −0.73 | 0.08 |
| 2.00 | −0.83 | −0.19 |
| 2.10 | −1.06 | −0.94 |
| 2.20 | −1.12 | −1.06 |
| 2.30 | −0.76 | −0.78 |
| 2.40 | 0.45 | 0.17 |
| 2.50 | 2.01 | 1.55 |
| 2.60 | 2.89 | 2.50 |
| 2.70 | 1.12 | 1.03 |
| 2.80 | −0.78 | −0.70 |
| 2.90 | −1.34 | −1.17 |
| 3.00 | −1.36 | −1.16 |
| 3.10 | −1.30 | −1.09 |
| 3.20 | −1.24 | −1.04 |
| 3.30 | −1.17 | −0.93 |
| 3.40 | −0.79 | −0.47 |
| 3.50 | 0.68 | 0.88 |
| 3.60 | 3.19 | 3.02 |
| 3.70 | 4.65 | 4.20 |
| 3.80 | 3.79 | 3.41 |
| 3.90 | 1.78 | 1.64 |
| 4.00 | 0.07 | 0.12 |
| 4.10 | −0.99 | −0.85 |
| 4.20 | −1.50 | −1.35 |
| 4.30 | −1.46 | −1.35 |
| 4.40 | −0.87 | −0.84 |
| 4.50 | −0.17 | −0.27 |
| 4.60 | −0.13 | −0.25 |
| 4.70 | −0.78 | −0.76 |
| 4.80 | −1.39 | −1.27 |
| 4.90 | −1.53 | −1.43 |
| 5.00 | −1.17 | −1.14 |
| 5.10 | −0.43 | −0.51 |
| 5.20 | 0.09 | −0.05 |
| 5.30 | −0.10 | −0.19 |
| 5.40 | −0.70 | −0.66 |
| 5.50 | −1.21 | −1.08 |
| 5.60 | −1.34 | −1.18 |
| 5.70 | −0.75 | −0.65 |
| 5.80 | 0.42 | 0.40 |
| 5.90 | 1.08 | 0.98 |
| 6.00 | 0.61 | 0.56 |
| 6.10 | −0.09 | −0.05 |
| 6.20 | 0.20 | 0.21 |
| 6.30 | 1.70 | 1.57 |
| 6.40 | 3.25 | 3.00 |
| 6.50 | 3.18 | 2.93 |
| 6.60 | 1.44 | 1.29 |
| 6.70 | −0.50 | −0.51 |
| 6.80 | −1.60 | −1.48 |
| 6.90 | −1.78 | −1.61 |
| 7.00 | −1.33 | −1.18 |
| 7.10 | −0.57 | −0.49 |
| 7.20 | 0.17 | 0.18 |
| 7.30 | 0.75 | 0.70 |
| 7.40 | 0.99 | 0.90 |
| 7.50 | 0.57 | 0.50 |
| 7.60 | −0.32 | −0.29 |
| 7.70 | −0.79 | −0.70 |
| 7.80 | −0.46 | −0.40 |
| 7.90 | −0.05 | −0.06 |
| 8.00 | −0.27 | −0.28 |

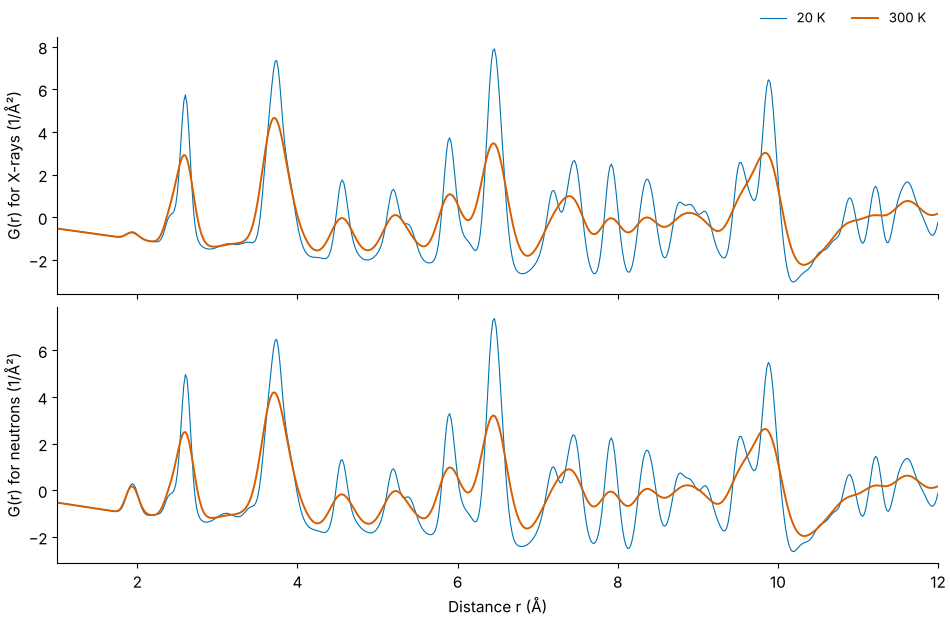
The reduced pair distribution function of S526 at 20 and 300 K, weighted for X-rays and for neutrons. The peaks' widths come from harmonic vibration alone, with no instrument's blur.

#### Kinetic energies and isotopes

An atom's kinetic energy K is half of its share of every mode's energy, and its mean force constant is its mass times its mean square angular frequency. K exceeds the classical 3kT/2 by an amount that, when hot, goes as the force constant over the mass, so among one element's sites the stiffest draws the heavy isotopes most. Modes too soft to count elsewhere are given their classical energy here. For a nominal isotope one unit heavier than the element's mean mass m, whether or not it has one, ln β = (K/kT − 3/2)/(m + 1), to first order in the mass. For the first site below at 300 K that is (52.552/25.852 − 1.5)/(16.00 + 1) = 31.34×10⁻³. Between two phases at equilibrium the difference of their 1000 ln β is the vibrational part of the fractionation, per thousand. In the heaviest elements the nucleus's size matters more.

| Element | Atoms | Nearest neighbour (Å) | K at 20 K (meV) | K at 300 K | K at 600 K | Force constant (N/m) | 1000 ln β at 300 K | At 600 K |
| --- | --- | --- | --- | --- | --- | --- | --- | --- |
| O | 1 | 1.932 | 39.443 | 52.552 | 84.925 | 192 | 31.34 | 8.38 |
| O | 1 | 1.867 | 41.527 | 54.665 | 86.204 | 226 | 36.15 | 9.84 |
| O | 1 | 1.966 | 40.750 | 52.983 | 85.130 | 197 | 32.32 | 8.62 |
| Fe | 1 | 1.932 | 16.080 | 41.841 | 79.143 | 142 | 2.08 | 0.54 |
| Fe | 1 | 2.610 | 14.274 | 40.744 | 78.549 | 88 | 1.34 | 0.34 |
| Fe | 1 | 2.610 | 14.105 | 40.694 | 78.524 | 86 | 1.30 | 0.33 |
| Fe | 1 | 1.867 | 17.343 | 42.505 | 79.512 | 176 | 2.54 | 0.67 |
| Fe | 1 | 2.605 | 14.266 | 40.743 | 78.549 | 88 | 1.34 | 0.34 |
| Co | 1 | 2.585 | 13.680 | 40.574 | 78.462 | 85 | 1.16 | 0.29 |
| Co | 1 | 2.586 | 13.824 | 40.614 | 78.483 | 87 | 1.18 | 0.30 |
| Co | 1 | 1.944 | 17.256 | 42.035 | 79.233 | 158 | 2.10 | 0.54 |
| Co | 1 | 2.587 | 13.843 | 40.619 | 78.485 | 87 | 1.19 | 0.30 |
| Co | 1 | 2.585 | 13.755 | 40.592 | 78.472 | 86 | 1.17 | 0.30 |
| Zn | 1 | 1.908 | 16.062 | 41.689 | 79.057 | 157 | 1.70 | 0.44 |
| Zn | 1 | 2.591 | 10.744 | 39.928 | 78.135 | 60 | 0.67 | 0.17 |
| Zn | 1 | 1.907 | 15.155 | 41.449 | 78.931 | 144 | 1.56 | 0.40 |
| Zn | 1 | 1.960 | 15.002 | 41.289 | 78.840 | 134 | 1.46 | 0.37 |
| Zn | 1 | 2.598 | 10.716 | 39.922 | 78.132 | 60 | 0.67 | 0.17 |
| Br | 1 | 2.588 | 10.999 | 39.934 | 78.138 | 74 | 0.55 | 0.14 |
| Br | 1 | 2.588 | 11.160 | 39.966 | 78.154 | 76 | 0.57 | 0.14 |
| Br | 1 | 2.587 | 11.061 | 39.945 | 78.143 | 75 | 0.56 | 0.14 |
| Br | 1 | 2.587 | 11.056 | 39.945 | 78.143 | 75 | 0.56 | 0.14 |
| Br | 1 | 2.415 | 10.617 | 40.069 | 78.209 | 83 | 0.62 | 0.16 |
| Br | 1 | 2.374 | 10.718 | 40.091 | 78.220 | 84 | 0.63 | 0.16 |
| Br | 1 | 2.595 | 11.011 | 39.937 | 78.139 | 74 | 0.55 | 0.14 |
| Br | 1 | 2.586 | 11.065 | 39.948 | 78.145 | 75 | 0.56 | 0.14 |
| Br | 1 | 2.588 | 11.013 | 39.936 | 78.138 | 74 | 0.55 | 0.14 |
| Br | 1 | 2.586 | 11.162 | 39.967 | 78.154 | 76 | 0.57 | 0.14 |
| Br | 1 | 2.598 | 11.047 | 39.943 | 78.142 | 74 | 0.56 | 0.14 |
| Br | 1 | 2.586 | 11.059 | 39.946 | 78.144 | 75 | 0.56 | 0.14 |
| Br | 1 | 2.368 | 11.288 | 40.239 | 78.296 | 94 | 0.70 | 0.18 |
| Br | 1 | 2.465 | 10.614 | 39.932 | 78.138 | 74 | 0.55 | 0.14 |
| Br | 1 | 2.587 | 11.039 | 39.942 | 78.142 | 74 | 0.56 | 0.14 |
| Br | 1 | 2.587 | 11.057 | 39.944 | 78.143 | 75 | 0.56 | 0.14 |
| Br | 1 | 2.599 | 10.999 | 39.933 | 78.137 | 74 | 0.55 | 0.14 |
| Br | 1 | 2.585 | 11.174 | 39.969 | 78.155 | 76 | 0.57 | 0.14 |
| Br | 1 | 2.588 | 11.044 | 39.943 | 78.142 | 74 | 0.56 | 0.14 |
| Br | 1 | 2.589 | 11.047 | 39.943 | 78.142 | 74 | 0.56 | 0.14 |
| Br | 1 | 2.451 | 9.981 | 39.848 | 78.096 | 69 | 0.51 | 0.13 |
| Br | 1 | 2.386 | 11.225 | 40.182 | 78.266 | 90 | 0.67 | 0.17 |
| Br | 1 | 2.597 | 10.891 | 39.910 | 78.126 | 72 | 0.54 | 0.14 |
| Br | 1 | 2.596 | 11.084 | 39.952 | 78.147 | 75 | 0.56 | 0.14 |

### Limits

As a test, six supercells were drawn from the harmonic phonons' own distribution of displacements, with zero-point motion. This is the rms force that the harmonic constants miss in them, as a share of the whole, at the first of 100, 300 and 600 K where it passes 40%. A large share need not shift an element's mean frequency much.

| T (K) | All atoms of S526 | O | Fe | Co | Zn | Br |
| --- | --- | --- | --- | --- | --- | --- |
| 600 | 42% | 39% | 43% | 42% | 48% | 41% |

The motion is harmonic, so the peaks are symmetric. These values have no error bar of their own. The potential has no spins, so magnetic order, its heat capacity and its coupling to the lattice are left out. In S526 42% of the rms force at 600 K isn't harmonic, so its values at that temperature and above are rough. No separate long-range electric term is added to the phonons, so the splitting of longitudinal from transverse optical modes is missing at Γ and rough near it.

## Optical properties of Zn5Fe5Co5Br24O3 in polymorph S526

It is one ordered structure, in space group P1.

#### Set-up

The cell has 42 atoms, and these vectors in Å, which fix the axes x, y and z and all fractional coordinates: a₁ = (6.4403, 0.0000, 0.0000); a₂ = (-3.2092, 5.6287, 0.0000); a₃ = (-0.6148, -3.3627, 27.5338). The ground state is that of r²SCAN+rVV10 in VASP, at 600 eV on a 3×3×1 mesh, with 411 valence electrons. A Hubbard U − J of 2.1 eV on the d shell of Fe and 2.3 eV on the d shell of Co is added, as calculated in VASP for this composition, chosen within the range tried to match HSE06's moment, and the structure is kept as it was relaxed, without a U and with the relaxation's own spins. The spins are in the lowest collinear order that was found for a cell of 42 atoms, with opposed sublattices.

```
       N       E                     dE             d eps       ncg     rms          rms(c)
DAV:   1     0.103801024732E+05    0.10380E+05   -0.15947E+05  6345   0.318E+03
DAV:   2     0.287092670485E+04   -0.75092E+04   -0.70194E+04  6585   0.126E+03
DAV:   3     0.234253505819E+03   -0.26367E+04   -0.24999E+04  9360   0.884E+02
DAV:   4    -0.451446390818E+03   -0.68570E+03   -0.62375E+03 10035   0.561E+02
DAV:   5    -0.612941580390E+03   -0.16150E+03   -0.15328E+03 10095   0.364E+02
DAV:   6    -0.656954213431E+03   -0.44013E+02   -0.42805E+02 10200   0.176E+02    0.576E+01
DAV:   7    -0.537266174971E+03    0.11969E+03   -0.47728E+02 10020   0.269E+02    0.435E+01
DAV:   8    -0.539059038030E+03   -0.17929E+01   -0.14965E+02  9420   0.210E+02    0.495E+01
DAV:   9    -0.538877423398E+03    0.18161E+00   -0.86879E+01  9720   0.111E+02    0.474E+01
DAV:  10    -0.538201424403E+03    0.67600E+00   -0.67603E+01  9810   0.695E+01    0.256E+01
DAV:  11    -0.539053877543E+03   -0.85245E+00   -0.56336E+00  9930   0.372E+01    0.219E+01
DAV:  12    -0.539759389826E+03   -0.70551E+00   -0.35176E+00  9750   0.296E+01    0.227E+01
DAV:  13    -0.540469102530E+03   -0.70971E+00   -0.56794E+00  8460   0.463E+01    0.172E+01
DAV:  14    -0.541191306738E+03   -0.72220E+00   -0.27440E+00  9630   0.182E+01    0.169E+01
DAV:  15    -0.541987489233E+03   -0.79618E+00   -0.11745E+00  9735   0.184E+01    0.149E+01
DAV:  16    -0.542572780373E+03   -0.58529E+00   -0.10301E+00  9765   0.157E+01    0.140E+01
DAV:  17    -0.543281373316E+03   -0.70859E+00   -0.68378E-01 10200   0.832E+00    0.133E+01
DAV:  18    -0.544832322171E+03   -0.15509E+01   -0.36269E+00  9555   0.493E+01    0.741E+00
DAV:  19    -0.544824323761E+03    0.79984E-02   -0.31654E+00 10050   0.368E+01    0.502E+00
DAV:  20    -0.545612031124E+03   -0.78771E+00   -0.77824E-01 10140   0.183E+01    0.308E+00
DAV:  21    -0.545642836117E+03   -0.30805E-01   -0.30101E-01 10200   0.982E+00    0.251E+00
DAV:  22    -0.545771049095E+03   -0.12821E+00   -0.15562E-01 10050   0.107E+01    0.155E+00
DAV:  23    -0.545812111753E+03   -0.41063E-01   -0.11085E-01 10185   0.624E+00    0.106E+00
DAV:  24    -0.545830407069E+03   -0.18295E-01   -0.47894E-02 10185   0.427E+00    0.860E-01
DAV:  25    -0.545848077306E+03   -0.17670E-01   -0.31997E-02 10020   0.465E+00    0.613E-01
DAV:  26    -0.545858708401E+03   -0.10631E-01   -0.29143E-02 10200   0.380E+00    0.519E-01
DAV:  27    -0.545865858254E+03   -0.71499E-02   -0.16337E-02  9990   0.309E+00    0.443E-01
DAV:  28    -0.545873274245E+03   -0.74160E-02   -0.14347E-02 10200   0.195E+00    0.400E-01
DAV:  29    -0.545882313405E+03   -0.90392E-02   -0.19169E-02 10110   0.260E+00    0.353E-01
DAV:  30    -0.545889178083E+03   -0.68647E-02   -0.18358E-02 10170   0.232E+00    0.307E-01
DAV:  31    -0.545894720592E+03   -0.55425E-02   -0.15713E-02 10155   0.216E+00    0.268E-01
DAV:  32    -0.545900377841E+03   -0.56572E-02   -0.23154E-02 10110   0.246E+00    0.245E-01
DAV:  33    -0.545903286506E+03   -0.29087E-02   -0.86817E-03  9930   0.106E+00    0.209E-01
DAV:  34    -0.545905928482E+03   -0.26420E-02   -0.87454E-03  9540   0.144E+00    0.175E-01
DAV:  35    -0.545907970535E+03   -0.20421E-02   -0.66033E-03 10020   0.105E+00    0.157E-01
DAV:  36    -0.545909789200E+03   -0.18187E-02   -0.51547E-03  9015   0.972E-01    0.135E-01
DAV:  37    -0.545911295209E+03   -0.15060E-02   -0.49725E-03  9495   0.884E-01    0.127E-01
DAV:  38    -0.545912473715E+03   -0.11785E-02   -0.37648E-03  9435   0.761E-01    0.117E-01
DAV:  39    -0.545913742792E+03   -0.12691E-02   -0.48539E-03  9165   0.838E-01    0.112E-01
DAV:  40    -0.545914802193E+03   -0.10594E-02   -0.39740E-03  9120   0.743E-01    0.106E-01
DAV:  41    -0.545915867326E+03   -0.10651E-02   -0.45651E-03  9345   0.820E-01    0.100E-01
DAV:  42    -0.545917003385E+03   -0.11361E-02   -0.60023E-03  9465   0.918E-01    0.992E-02
DAV:  43    -0.545917699118E+03   -0.69573E-03   -0.21144E-03  9315   0.481E-01    0.925E-02
DAV:  44    -0.545917960738E+03   -0.26162E-03   -0.64048E-04  8910   0.265E-01    0.911E-02
DAV:  45    -0.545917641108E+03    0.31963E-03   -0.36644E-04  6615   0.254E-01    0.944E-02
DAV:  46    -0.545918798320E+03   -0.11572E-02   -0.59686E-03  8415   0.104E+00    0.985E-02
DAV:  47    -0.545919650255E+03   -0.85193E-03   -0.35834E-03  9300   0.637E-01    0.102E-01
DAV:  48    -0.545919963981E+03   -0.31373E-03   -0.52800E-04  8445   0.262E-01    0.987E-02
DAV:  49    -0.545921637651E+03   -0.16737E-02   -0.14576E-02  9225   0.150E+00    0.108E-01
DAV:  50    -0.545921293303E+03    0.34435E-03   -0.26752E-03  9180   0.579E-01    0.931E-02
DAV:  51    -0.545920812295E+03    0.48101E-03   -0.69210E-04  7755   0.322E-01    0.958E-02
DAV:  52    -0.545920621669E+03    0.19063E-03   -0.19643E-04  6360   0.189E-01    0.969E-02
DAV:  53    -0.545920278598E+03    0.34307E-03   -0.48606E-04  8625   0.460E-01    0.115E-01
DAV:  54    -0.545919838715E+03    0.43988E-03   -0.93947E-04  8805   0.423E-01    0.109E-01
DAV:  55    -0.545920047918E+03   -0.20920E-03   -0.11447E-04  5985   0.205E-01    0.109E-01
DAV:  56    -0.545920043887E+03    0.40306E-05   -0.25489E-05  4965   0.483E-02
   1 F= -.54592004E+03 E0= -.54592004E+03  d E =-.334668E-31  mag=   -12.9996
```

Its density was then held while many empty bands were found on other meshes. ε₂ is the sum of the squared dipoles of all the vertical transitions at each energy, broadened by Gaussians of 0.1 eV, since tetrahedra need too much memory in so large a cell. This treats electrons and holes as independent, so it has no excitons, no local fields and no transitions that need a phonon. These are the optical run's main settings.

```
ENCUT = 600
NBANDS = 492
ISMEAR = 0
SIGMA = 0.1
ISPIN = 2
LDAU = True
LDAUL = -1 2 2 -1 -1
LDAUU = 0.0 2.1 2.3 0.0 0.0
METAGGA = R2SCAN
LUSE_VDW = True
BPARAM = 11.95
CPARAM = 0.0093
ICHARG = 11
LOPTICS = True
OMEGAMAX = 120
NEDOS = 12001
CSHIFT = 1e-06
```

#### Convergence

On the 2×2×1 mesh VASP's real part begins with the static tensor:

```
  frequency dependent      REAL DIELECTRIC FUNCTION (independent particle, no local field effects) density-density
     E(ev)        X           Y           Z
    0.000000    4.405616    4.477005    4.090308
```

On the 3×3×1 mesh VASP's real part begins with the static tensor:

```
  frequency dependent      REAL DIELECTRIC FUNCTION (independent particle, no local field effects) density-density
     E(ev)        X           Y           Z
    0.000000    4.312512    4.379899    4.082524
```

| Mesh | Distinct points | Bands | Complete to (eV) | Least direct gap (eV) | ε₁(0) along x | Along y | Along z | Mean |
| --- | --- | --- | --- | --- | --- | --- | --- | --- |
| 2×2×1 | 4 | 540 | 25.64 | 1.343 | 4.405 | 4.477 | 4.090 | 4.324 |
| 3×3×1 | 5 | 540 | 24.57 | 1.343 | 4.312 | 4.379 | 4.082 | 4.258 |

A run is complete up to its top band's lowest level, measured from the valence top. VASP rounds the number of bands up to suit its processors, so two meshes can have unlike numbers. The finer mesh is the one used from here on. As a check, the static limit was also summed directly from the dipoles at the mesh's points, as ε = 1 + (8π e²/V) Σ w r²/ΔE, where r² is the squared dipole as a mean over x, y and z, with e² = 14.400 eV Å, V = 998.10 Å³ and w each point's weight with its spins. That gives 4.258, against 4.258 from VASP. Up to 22 eV, where both runs are complete, this sum is 4.271 on the coarser mesh and 4.204 on the finer. The table shows how this sum and the oscillator strengths build up with the transitions' energy.

| Up to (eV) | ε₁(0) so far | Electrons' worth of strength |
| --- | --- | --- |
| 2 | 1.048 | 0.14 |
| 3 | 1.070 | 0.24 |
| 4 | 1.193 | 1.42 |
| 5 | 1.455 | 5.34 |
| 6 | 1.761 | 12.13 |
| 7 | 2.085 | 22.07 |
| 8 | 2.527 | 40.09 |
| 9 | 2.938 | 61.52 |
| 10 | 3.254 | 82.23 |
| 12 | 3.737 | 123.76 |
| 14 | 3.966 | 151.15 |
| 16 | 4.075 | 168.74 |
| 18 | 4.134 | 181.07 |
| 20 | 4.176 | 191.80 |
| 22 | 4.204 | 200.89 |
| 24 | 4.224 | 208.34 |
| 26 | 4.237 | 214.23 |
| 28 | 4.246 | 218.80 |
| 30 | 4.249 | 221.07 |
| all | 4.258 | 239.50 |

A complete set of bands would give about the cell's 411 electrons, so 171 are missing, all in transitions above 24.57 eV. One electron's strength at the energy ΔE adds (4π e² ħ²/mV)/ΔE² = 1.38 eV²/ΔE² to the static permittivity. So the permittivity here is too low, by at most 171 × 1.38/24.57² = 0.39, and by less as far as those transitions lie higher.

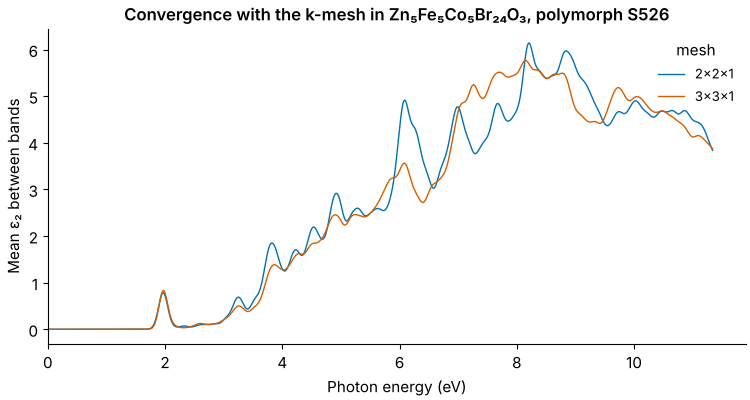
The mean ε₂ of transitions between bands on each k-mesh, as calculated, with no shift and no further smoothing.

#### The gap

The band edges were sought on the finer mesh and in a further run at the held density, at Γ and at the points where the band edges lay without a U. These are VASP's levels in eV round the gap, where the edges and the least direct gap lie.

```
 spin component 1
 k-point     1 :       0.0000    0.0000    0.0000
  band No.  band energies     occupation
    198       1.8076      1.00000
    199       2.3054      1.00000
    200       3.6484      0.00000
    201       3.8151      0.00000
 spin component 2
 k-point     4 :       0.3333    0.3333    0.0000
  band No.  band energies     occupation
    211       1.6484      1.00000
    212       2.0428      1.00000
    213       3.6148      0.00000
    214       4.1266      0.00000
```

So r²SCAN+rVV10+U has the valence top at Γ, spin 1 and the conduction bottom at (0.333, 0.333, 0), spin 2, and its gap is 3.6148 − 2.3054 = 1.309 eV. The least direct gap is 1.343 eV, at Γ, spin 1.

A semilocal functional tends to make gaps too narrow, so the levels were calculated again in the hybrid HSE06, with no U. A gap needs fewer k-points than a spectrum does. It was run at 500 eV on a 2×2×1 mesh, with the points where the band edges lay without a U added at no weight where the mesh lacks them. r²SCAN+U was run first with the same settings and no rVV10, to give the starting orbitals and a gap to compare with.

```
 spin component 1
 k-point     1 :       0.0000    0.0000    0.0000
  band No.  band energies     occupation
    198       1.8073      1.00000
    199       2.3043      1.00000
    200       3.7879      0.00000
    201       3.8270      0.00000
 k-point     2 :       0.5000    0.0000    0.0000
  band No.  band energies     occupation
    198       1.6824      1.00000
    199       2.2831      1.00000
    200       3.7281      0.00000
    201       3.8823      0.00000
 k-point     3 :       0.0000    0.5000    0.0000
  band No.  band energies     occupation
    198       1.6929      1.00000
    199       2.2724      1.00000
    200       3.6075      0.00000
    201       3.8701      0.00000
 k-point     4 :       0.5000    0.5000    0.0000
  band No.  band energies     occupation
    198       1.8407      1.00000
    199       2.2975      1.00000
    200       3.7160      0.00000
    201       3.7504      0.00000
 k-point     5 :       0.3333    0.0000    0.0000
  band No.  band energies     occupation
    198       1.7270      1.00000
    199       2.2869      1.00000
    200       3.7637      0.00000
    201       3.8742      0.00000
 k-point     6 :       0.0000    0.3333    0.0000
  band No.  band energies     occupation
    198       1.7309      1.00000
    199       2.2736      1.00000
    200       3.6677      0.00000
    201       3.8677      0.00000
 spin component 2
 k-point     1 :       0.0000    0.0000    0.0000
  band No.  band energies     occupation
    211       1.7283      1.00000
    212       1.9598      1.00000
    213       3.8289      0.00000
    214       4.1879      0.00000
 k-point     2 :       0.5000    0.0000    0.0000
  band No.  band energies     occupation
    211       1.6109      1.00000
    212       2.0143      1.00000
    213       3.6041      0.00000
    214       4.2339      0.00000
 k-point     3 :       0.0000    0.5000    0.0000
  band No.  band energies     occupation
    211       1.5981      1.00000
    212       2.0490      1.00000
    213       3.6851      0.00000
    214       4.2462      0.00000
 k-point     4 :       0.5000    0.5000    0.0000
  band No.  band energies     occupation
    211       1.7683      1.00000
    212       2.0241      1.00000
    213       3.8042      0.00000
    214       4.0972      0.00000
 k-point     5 :       0.3333    0.0000    0.0000
  band No.  band energies     occupation
    211       1.6508      1.00000
    212       2.0027      1.00000
    213       3.6823      0.00000
    214       4.2131      0.00000
 k-point     6 :       0.0000    0.3333    0.0000
  band No.  band energies     occupation
    211       1.6487      1.00000
    212       2.0342      1.00000
    213       3.7383      0.00000
    214       4.2231      0.00000
```

Its gap is 3.6041 − 2.3043 = 1.300 eV, and its least direct gap among these few points 1.335 eV. The hybrid then took these settings and cycles.

```
ENCUT = 500
NBANDS = 230
ISPIN = 2
GGA = PE
LHFCALC = True
HFSCREEN = 0.20787
PRECFOCK = Fast
```

```
       N       E                     dE             d eps       ncg     rms          rms(c)
DAV:   1    -0.229921056688E+03   -0.22992E+03   -0.45516E+00 10570   0.376E+01    0.120E+00
DAV:   2    -0.230055567537E+03   -0.13451E+00   -0.12678E+00 10860   0.880E+00    0.107E+00
DAV:   3    -0.230055032352E+03    0.53518E-03   -0.12064E-01 10470   0.549E+00    0.717E-01
DAV:   4    -0.230053285933E+03    0.17464E-02   -0.37985E-02  9650   0.267E+00    0.541E-01
DAV:   5    -0.230051817387E+03    0.14685E-02   -0.13484E-02  8170   0.130E+00    0.420E-01
DAV:   6    -0.230051072442E+03    0.74495E-03   -0.36751E-03  4880   0.907E-01    0.335E-01
DAV:   7    -0.230050816908E+03    0.25553E-03   -0.37408E-03  4590   0.695E-01
   1 F= -.23005082E+03 E0= -.23005082E+03  d E =-.856828E-15  mag=   -13.0000
```

These are its levels at every point that was run.

```
 spin component 1
 k-point     1 :       0.0000    0.0000    0.0000
  band No.  band energies     occupation
    198       0.9689      1.00000
    199       1.6621      1.00000
    200       4.2298      0.00000
    201       4.2523      0.00000
 k-point     2 :       0.5000    0.0000    0.0000
  band No.  band energies     occupation
    198       0.8346      1.00000
    199       1.6424      1.00000
    200       4.1421      0.00000
    201       4.3067      0.00000
 k-point     3 :       0.0000    0.5000    0.0000
  band No.  band energies     occupation
    198       0.8473      1.00000
    199       1.6297      1.00000
    200       4.0156      0.00000
    201       4.2929      0.00000
 k-point     4 :       0.5000    0.5000    0.0000
  band No.  band energies     occupation
    198       1.0385      1.00000
    199       1.6549      1.00000
    200       4.1178      0.00000
    201       4.1526      0.00000
 k-point     5 :       0.3333    0.0000    0.0000
  band No.  band energies     occupation
    198       0.8859      1.00000
    199       1.6460      1.00000
    200       4.1923      0.00000
    201       4.3039      0.00000
 k-point     6 :       0.0000    0.3333    0.0000
  band No.  band energies     occupation
    198       0.8900      1.00000
    199       1.6317      1.00000
    200       4.0880      0.00000
    201       4.2966      0.00000
 spin component 2
 k-point     1 :       0.0000    0.0000    0.0000
  band No.  band energies     occupation
    211       0.9098      1.00000
    212       1.0936      1.00000
    213       4.2829      0.00000
    214       4.6199      0.00000
 k-point     2 :       0.5000    0.0000    0.0000
  band No.  band energies     occupation
    211       0.7775      1.00000
    212       1.1464      1.00000
    213       4.0036      0.00000
    214       4.6689      0.00000
 k-point     3 :       0.0000    0.5000    0.0000
  band No.  band energies     occupation
    211       0.7632      1.00000
    212       1.2011      1.00000
    213       4.1023      0.00000
    214       4.6831      0.00000
 k-point     4 :       0.5000    0.5000    0.0000
  band No.  band energies     occupation
    211       0.9761      1.00000
    212       1.1594      1.00000
    213       4.2359      0.00000
    214       4.5151      0.00000
 k-point     5 :       0.3333    0.0000    0.0000
  band No.  band energies     occupation
    211       0.8199      1.00000
    212       1.1369      1.00000
    213       4.1008      0.00000
    214       4.6429      0.00000
 k-point     6 :       0.0000    0.3333    0.0000
  band No.  band energies     occupation
    211       0.8177      1.00000
    212       1.1843      1.00000
    213       4.1698      0.00000
    214       4.6537      0.00000
```

The valence top lies at Γ in spin 1 and the conduction bottom at (0.5, 0, 0) in spin 2, so the gap is 4.0036 − 1.6621 = 2.341 eV. Among these points the least direct gap is 2.386 eV, at (0, 0.5, 0). At the same settings the hybrid thus changes the gap by +1.042 eV. Those settings, with no rVV10, a lower cutoff and fewer points, take the gap from r²SCAN+rVV10+U's 1.309 to 1.300 eV, which no error bar here covers. Against the gap of the spectrum's own bands, HSE06's lies 2.3415 − 1.3094 = 1.0321 eV higher. Moving all their empty levels up by that puts their least direct gap at 1.343 + 1.032 = 2.38 eV.

These are the gaps within each spin, from the levels of those two runs.

| Spin | r²SCAN+U (eV) | HSE06 (eV) | Change |
| --- | --- | --- | --- |
| 1 | 1.303 | 2.354 | +1.051 |
| 2 | 1.555 | 2.803 | +1.248 |

So one shift doesn't suit every transition. The table of error bars also has the values with all of them moved by 1.248 eV, which shows what that could do to the permittivity and index, and doesn't apply to the edge.

For an error bar both were run again on a 1×1×1 mesh. First r²SCAN+U, then HSE06:

```
 spin component 1
 k-point     1 :       0.0000    0.0000    0.0000
  band No.  band energies     occupation
    198       1.7246      1.00000
    199       2.3792      1.00000
    200       3.8028      0.00000
    201       3.8034      0.00000
 spin component 2
 k-point     3 :       0.0000    0.3333    0.0000
  band No.  band energies     occupation
    211       1.8449      1.00000
    212       2.0917      1.00000
    213       3.7065      0.00000
    214       4.1647      0.00000
```

```
 spin component 1
 k-point     1 :       0.0000    0.0000    0.0000
  band No.  band energies     occupation
    198       0.8167      1.00000
    199       1.7149      1.00000
    200       4.2548      0.00000
    201       4.2777      0.00000
 spin component 2
 k-point     3 :       0.0000    0.3333    0.0000
  band No.  band energies     occupation
    211       1.0045      1.00000
    212       1.2475      1.00000
    213       4.1359      0.00000
    214       4.6494      0.00000
```

Here the gaps are 3.7065 − 2.3792 = 1.327 eV and 4.1359 − 1.7149 = 2.421 eV, so the hybrid's change is +1.094 eV. HSE06's gaps on the two meshes differ by |2.3415 − 2.4210| = 0.0795 eV.

Spin–orbit coupling was left out, since without a U no p, d or f shell of arsenic or a heavier element makes up 5% of either band edge.

#### Which transitions are allowed

A transition's oscillator strength along an axis is f = ΔE |r|² / (ħ²/2m), with r the dipole between its two states, read from VASP's file WAVEDER. It is added up over degenerate levels, for one spin. ħ²/2m is 3.810 eV Å². Here and below, physical constants are CODATA's. V1 is the highest filled band and C1 the lowest empty one. Here a transition counts as allowed if f reaches 0.05 along some axis, as forbidden if it stays under 0.001, and as weak in between. These are the lowest at the points of the further run, among those from at most the 11 highest filled bands to at most the 7 lowest empty ones, with r²SCAN+rVV10+U's own energies.

At Γ:

| ΔE (eV) | Spin | From | To | r² along x, y, z (Å²) | f along x | f along y | f along z | Kind |
| --- | --- | --- | --- | --- | --- | --- | --- | --- |
| 1.343 | 1 | V1 (Fe d 69% and Co d 15%) | C1 (Co d 92%) | 0.0000, 0.0000, 0.0007 | 0.0000 | 0.0000 | 0.0002 | forbidden |
| 1.510 | 1 | V1 (Fe d 69% and Co d 15%) | C2 (Co d 98%) | 0.0000, 0.0000, 0.0002 | 0.0000 | 0.0000 | 0.0001 | forbidden |
| 1.519 | 1 | V1 (Fe d 69% and Co d 15%) | C3 (Co d 96%) | 0.0001, 0.0005, 0.0030 | 0.0001 | 0.0002 | 0.0012 | weak |
| 1.837 | 2 | V1 (Fe d 92%) | C1 (Co d 94%) | 0.0000, 0.0000, 0.0000 | 0.0000 | 0.0000 | 0.0000 | forbidden |
| 1.841 | 1 | V2 (Fe d 92%) | C1 (Co d 92%) | 0.0000, 0.0000, 0.0000 | 0.0000 | 0.0000 | 0.0000 | forbidden |
| 1.907 | 1 | V1 (Fe d 69% and Co d 15%) | C4 (Fe d 90%) | 0.0000, 0.0031, 0.0009 | 0.0000 | 0.0015 | 0.0005 | weak |
| 1.916 | 1 | V3 (Fe d 91%) | C1 (Co d 92%) | 0.0023, 0.0056, 0.0000 | 0.0011 | 0.0028 | 0.0000 | weak |
| 1.968 | 1 | V1 (Fe d 69% and Co d 15%) | C5 (Co d 61% and Fe d 25%) | 0.0000, 0.4197, 0.4211 | 0.0000 | 0.2168 | 0.2175 | allowed |
| 2.008 | 1 | V2 (Fe d 92%) | C2 (Co d 98%) | 0.0077, 0.0190, 0.0000 | 0.0040 | 0.0100 | 0.0000 | weak |
| 2.017 | 1 | V2 (Fe d 92%) | C3 (Co d 96%) | 0.0018, 0.0059, 0.0000 | 0.0009 | 0.0032 | 0.0000 | weak |
| 2.037 | 1 | V1 (Fe d 69% and Co d 15%) | C6 (Fe d 92%) | 0.0000, 0.0009, 0.0000 | 0.0000 | 0.0005 | 0.0000 | forbidden |
| 2.056 | 1 | V1 (Fe d 69% and Co d 15%) | C7 (Fe d 70% and Co d 24%) | 0.0001, 0.0003, 0.0004 | 0.0000 | 0.0001 | 0.0002 | forbidden |

At (0.333, 0, 0):

| ΔE (eV) | Spin | From | To | r² along x, y, z (Å²) | f along x | f along y | f along z | Kind |
| --- | --- | --- | --- | --- | --- | --- | --- | --- |
| 1.493 | 1 | V1 (Fe d 70% and Co d 16%) | C1 (Co d 81% and Fe d 16%) | 0.0001, 0.0001, 0.0001 | 0.0000 | 0.0001 | 0.0001 | forbidden |
| 1.500 | 1 | V1 (Fe d 70% and Co d 16%) | C2 (Co d 93%) | 0.0005, 0.0005, 0.0031 | 0.0002 | 0.0002 | 0.0012 | weak |
| 1.645 | 1 | V1 (Fe d 70% and Co d 16%) | C3 (Co d 95%) | 0.0004, 0.0001, 0.0008 | 0.0002 | 0.0001 | 0.0003 | forbidden |
| 1.703 | 2 | V1 (Fe d 90%) | C1 (Co d 91%) | 0.0000, 0.0000, 0.0000 | 0.0000 | 0.0000 | 0.0000 | forbidden |
| 1.946 | 1 | V2 (Fe d 90%) | C1 (Co d 81% and Fe d 16%) | 0.0011, 0.0021, 0.0000 | 0.0005 | 0.0010 | 0.0000 | weak |
| 1.954 | 1 | V2 (Fe d 90%) | C2 (Co d 93%) | 0.0000, 0.0000, 0.0000 | 0.0000 | 0.0000 | 0.0000 | forbidden |
| 1.973 | 1 | V1 (Fe d 70% and Co d 16%) | C4 (Fe d 72% and Co d 20%) | 0.0008, 0.0306, 0.0491 | 0.0004 | 0.0159 | 0.0254 | weak |
| 1.984 | 1 | V1 (Fe d 70% and Co d 16%) | C5 (Co d 61% and Fe d 29%) | 0.0031, 0.2715, 0.4103 | 0.0016 | 0.1413 | 0.2136 | allowed |
| 2.065 | 2 | V2 (Fe d 92%) | C1 (Co d 91%) | 0.0266, 0.0324, 0.0002 | 0.0144 | 0.0175 | 0.0001 | weak |
| 2.099 | 1 | V2 (Fe d 90%) | C3 (Co d 95%) | 0.0291, 0.0830, 0.0026 | 0.0160 | 0.0457 | 0.0014 | weak |
| 2.134 | 1 | V1 (Fe d 70% and Co d 16%) | C6 (Fe d 57% and Co d 35%) | 0.0001, 0.0000, 0.0007 | 0.0001 | 0.0000 | 0.0004 | forbidden |
| 2.137 | 1 | V1 (Fe d 70% and Co d 16%) | C7 (Fe d 66% and Co d 28%) | 0.0003, 0.0004, 0.0007 | 0.0002 | 0.0002 | 0.0004 | forbidden |

At (0, 0.333, 0):

| ΔE (eV) | Spin | From | To | r² along x, y, z (Å²) | f along x | f along y | f along z | Kind |
| --- | --- | --- | --- | --- | --- | --- | --- | --- |
| 1.510 | 1 | V1 (Fe d 69% and Co d 17%) | C1 (Co d 93%) | 0.0002, 0.0000, 0.0003 | 0.0001 | 0.0000 | 0.0001 | forbidden |
| 1.586 | 1 | V1 (Fe d 69% and Co d 17%) | C2 (Co d 92%) | 0.0000, 0.0003, 0.0006 | 0.0000 | 0.0001 | 0.0002 | forbidden |
| 1.613 | 2 | V1 (Fe d 89%) | C1 (Co d 91%) | 0.0000, 0.0000, 0.0000 | 0.0000 | 0.0000 | 0.0000 | forbidden |
| 1.666 | 1 | V1 (Fe d 69% and Co d 17%) | C3 (Co d 95%) | 0.0001, 0.0002, 0.0009 | 0.0001 | 0.0001 | 0.0004 | forbidden |
| 1.980 | 1 | V1 (Fe d 69% and Co d 17%) | C4 (Co d 52% and Fe d 37%) | 0.0019, 0.2043, 0.3458 | 0.0010 | 0.1062 | 0.1797 | allowed |
| 1.987 | 1 | V1 (Fe d 69% and Co d 17%) | C5 (Fe d 64% and Co d 27%) | 0.0004, 0.0672, 0.1070 | 0.0002 | 0.0350 | 0.0558 | allowed |
| 1.998 | 2 | V2 (Fe d 92%) | C1 (Co d 91%) | 0.0488, 0.0258, 0.0001 | 0.0256 | 0.0135 | 0.0000 | weak |
| 2.058 | 1 | V2 (Fe d 93%) | C1 (Co d 93%) | 0.0000, 0.0000, 0.0000 | 0.0000 | 0.0000 | 0.0000 | forbidden |
| 2.082 | 1 | V1 (Fe d 69% and Co d 17%) | C6 (Fe d 75% and Co d 19%) | 0.0003, 0.0002, 0.0008 | 0.0001 | 0.0001 | 0.0004 | forbidden |
| 2.134 | 1 | V2 (Fe d 93%) | C2 (Co d 92%) | 0.0008, 0.0238, 0.0000 | 0.0004 | 0.0134 | 0.0000 | weak |
| 2.147 | 1 | V3 (Fe d 92%) | C1 (Co d 93%) | 0.0138, 0.0108, 0.0011 | 0.0078 | 0.0061 | 0.0006 | weak |
| 2.152 | 1 | V1 (Fe d 69% and Co d 17%) | C7 (Fe d 57% and Co d 35%) | 0.0000, 0.0002, 0.0003 | 0.0000 | 0.0001 | 0.0002 | forbidden |

The lowest transition, at Γ, goes from Fe d 69% and Co d 15% to Co d 92%. It is forbidden. The lowest allowed one at the points listed lies 0.625 eV higher, at Γ.

#### The spectrum

These are rows of VASP's imaginary part, every 0.1 eV and then every 0.5, on the 3×3×1 mesh, from just under the gap, before any shift.

```
  frequency dependent IMAGINARY DIELECTRIC FUNCTION (independent particle, no local field effects) density-density
     E(ev)      X         Y         Z
    1.100000    0.000000    0.000000    0.000001
    1.200000    0.000002    0.000001    0.000038
    1.300000    0.000087    0.000044    0.000517
    1.400000    0.000699    0.000432    0.003489
    1.500000    0.001266    0.001044    0.007675
    1.600000    0.000947    0.000797    0.005560
    1.700000    0.000583    0.001541    0.004308
    1.800000    0.002235    0.066837    0.097884
    1.900000    0.031519    0.620148    0.888270
    2.000000    0.102469    0.957946    1.291058
    2.100000    0.130870    0.332163    0.292819
    2.200000    0.082983    0.081068    0.028661
    2.300000    0.029923    0.025185    0.043015
    2.400000    0.048069    0.041356    0.042211
    2.500000    0.109882    0.100304    0.037995
    2.600000    0.147628    0.166676    0.060547
    2.700000    0.093911    0.133811    0.085437
    2.800000    0.087323    0.127169    0.111451
    2.900000    0.136798    0.146306    0.120080
    3.000000    0.225818    0.214718    0.171926
    3.100000    0.385998    0.352077    0.175014
    3.200000    0.615464    0.615735    0.163921
    3.300000    0.608461    0.637255    0.191292
    3.400000    0.401223    0.479745    0.232177
    3.500000    0.402836    0.615016    0.313407
    3.600000    0.674769    0.641318    0.457802
    3.700000    1.322918    0.888717    0.587543
    3.800000    1.777661    1.471073    0.696204
    3.900000    1.556691    1.739266    0.783074
    4.000000    1.422536    1.439050    0.955865
    4.100000    1.446135    1.395058    1.203010
    4.200000    1.627835    1.684352    1.307284
    4.300000    1.812593    1.870014    1.160994
    4.400000    2.041237    1.752575    1.178499
    4.500000    2.212214    1.897904    1.369066
    4.600000    2.000151    2.024974    1.535145
    4.700000    2.196254    2.112056    1.691013
    4.800000    2.787333    2.316926    1.787706
    4.900000    3.014059    2.501931    1.828906
    5.000000    2.679874    2.513488    1.774729
    5.100000    2.461659    2.454740    1.867509
    5.200000    2.555561    2.649631    2.122271
    5.300000    2.350426    2.595454    2.400872
    5.400000    2.269143    2.495935    2.461204
    5.500000    2.425014    2.595449    2.430041
    5.600000    2.805416    2.743479    2.408394
    5.700000    3.137272    2.975473    2.512607
    5.800000    3.570696    3.320233    2.519580
    5.900000    3.694128    3.654441    2.385603
    6.000000    3.767449    4.161356    2.242166
    6.100000    3.926509    4.425018    2.312851
    6.200000    3.376914    3.671962    2.499982
    6.300000    2.874092    3.056823    2.708327
    6.400000    2.679774    2.739089    2.744233
    6.500000    3.067032    2.973066    2.789942
    6.600000    3.213015    3.411793    2.785070
    6.700000    3.184865    3.477560    3.030912
    6.800000    3.526278    3.501085    3.391565
    6.900000    4.311907    4.433498    3.430688
    7.000000    4.919003    5.600723    3.475222
    7.100000    5.418678    5.751849    3.388391
    7.200000    5.744507    6.008023    3.650530
    7.300000    5.442376    5.683512    4.430008
    7.400000    4.921076    4.977567    4.929503
    7.500000    5.270310    5.364395    4.667034
    7.600000    5.754672    6.075104    4.409464
    7.700000    6.119397    6.190401    4.178311
    7.800000    6.091141    5.981469    4.279771
    7.900000    5.873477    5.908171    4.502129
    8.000000    5.550179    5.997242    4.885085
    8.100000    5.744666    6.015529    5.386749
    8.200000    5.942628    5.690721    5.525279
    8.300000    5.685134    5.455028    5.524755
    8.400000    5.426810    5.340870    5.777423
    8.500000    5.040353    5.079960    6.023953
    8.600000    5.164456    5.176593    6.025954
    8.700000    5.262711    5.358701    5.786401
    8.800000    5.251866    5.480669    5.670871
    8.900000    4.946854    5.295714    5.210015
    9.000000    4.584946    4.718364    4.911060
    9.100000    4.379462    4.498659    4.892377
    9.200000    4.294631    4.243011    4.880128
    9.300000    4.298396    4.277592    4.789433
    9.400000    4.240403    4.255791    4.779476
    9.500000    4.303296    4.364155    4.960055
    9.600000    4.613341    4.687590    5.365736
    9.700000    4.938489    5.021668    5.499846
    9.800000    4.959093    4.856218    5.537473
    9.900000    4.740380    4.591084    5.442808
   10.000000    4.675356    4.631034    5.565187
   10.100000    4.624985    4.680663    5.561779
   10.200000    4.743633    4.613011    5.166264
   10.300000    4.681878    4.627249    4.792272
   10.400000    4.611812    4.619371    4.765923
   10.500000    4.752811    4.620322    4.667923
   10.600000    4.737102    4.579208    4.456660
   10.700000    4.605384    4.498873    4.421954
   10.800000    4.434287    4.401597    4.397648
   10.900000    4.269368    4.388957    4.155814
   11.000000    4.151272    4.246816    3.987555
   11.100000    4.203602    4.113985    4.107390
   11.200000    4.086579    3.902485    4.196226
   11.300000    3.760447    3.811790    4.252771
   11.500000    3.400715    3.439080    3.912076
   12.000000    3.097076    3.053322    3.309928
   12.500000    2.794205    2.723594    3.092402
   13.000000    2.115426    2.152184    2.366901
   13.500000    1.843883    1.803921    1.834778
   14.000000    1.652788    1.622147    1.635844
   14.500000    1.395050    1.434421    1.502160
   15.000000    1.219823    1.224875    1.422438
   15.500000    1.116368    1.106795    1.135942
   16.000000    0.950895    0.900504    0.973243
   16.500000    0.797429    0.761261    0.753947
   17.000000    0.787848    0.778050    0.766653
   17.500000    0.719285    0.737480    0.824398
   18.000000    0.763935    0.726916    0.772278
   18.500000    0.661901    0.666749    0.687759
   19.000000    0.592766    0.578954    0.643436
   19.500000    0.567394    0.554799    0.553123
   20.000000    0.513798    0.503931    0.483272
   20.500000    0.481530    0.477907    0.475740
   21.000000    0.465034    0.468377    0.451463
   21.500000    0.491174    0.478908    0.449356
   22.000000    0.445464    0.433192    0.418753
   22.500000    0.372765    0.376751    0.376733
   23.000000    0.366863    0.358437    0.356849
   23.500000    0.300218    0.303742    0.348905
```

Every transition under 30 eV was moved up by the 1.032 eV that brings the gap to HSE06's, with its dipole kept, and ε₁ was found again. That takes the mean static permittivity from 4.26 to 3.86, with principal values from 3.70 to 3.98.

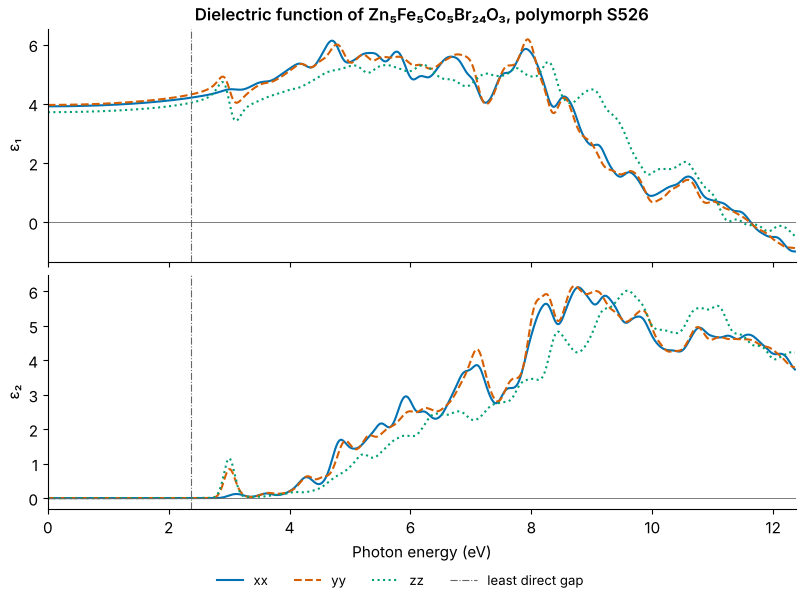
The real (top) and imaginary (bottom) diagonal parts of the dielectric tensor from independent transitions in r²SCAN+rVV10+U, moved up by 1.03 eV to HSE06's gap, smoothed by 0.05 eV.

The table gives the tensor that results, in the axes above, each value as a mean over 0.02 eV. The complex index is n + ik = √ε, the absorption coefficient is α = 4πk/λ, and the reflectance face on is |(√ε − 1)/(√ε + 1)|². In the table n, k and α are those of the mean of the tensor's diagonal, and R is the mean over its three principal polarisations.

| Energy (eV) | ε₁ xx | ε₁ yy | ε₁ zz | ε₁ xy | ε₁ xz | ε₁ yz | ε₂ xx | ε₂ yy | ε₂ zz | ε₂ xy | ε₂ xz | ε₂ yz | n | k | α (1/µm) | R (%) |
| --- | --- | --- | --- | --- | --- | --- | --- | --- | --- | --- | --- | --- | --- | --- | --- | --- |
| 0.0 | 3.91 | 3.96 | 3.71 | -0.02 | -0.01 | -0.06 | 0.00 | 0.00 | 0.00 | 0.00 | 0.00 | 0.00 | 1.965 | 0.000 | 0.00 | 10.6 |
| 0.5 | 3.92 | 3.97 | 3.73 | -0.02 | -0.01 | -0.06 | 0.00 | 0.00 | 0.00 | 0.00 | 0.00 | 0.00 | 1.968 | 0.000 | 0.00 | 10.6 |
| 1.0 | 3.96 | 4.01 | 3.76 | -0.02 | -0.01 | -0.07 | 0.00 | 0.00 | 0.00 | 0.00 | 0.00 | 0.00 | 1.977 | 0.000 | 0.00 | 10.8 |
| 1.4 | 4.00 | 4.06 | 3.80 | -0.02 | -0.01 | -0.08 | 0.00 | 0.00 | 0.00 | 0.00 | 0.00 | 0.00 | 1.989 | 0.000 | 0.00 | 10.9 |
| 1.5 | 4.02 | 4.08 | 3.82 | -0.02 | -0.01 | -0.08 | 0.00 | 0.00 | 0.00 | 0.00 | 0.00 | 0.00 | 1.992 | 0.000 | 0.00 | 11.0 |
| 1.6 | 4.03 | 4.09 | 3.83 | -0.02 | -0.01 | -0.08 | 0.00 | 0.00 | 0.00 | 0.00 | 0.00 | 0.00 | 1.997 | 0.000 | 0.00 | 11.1 |
| 1.7 | 4.05 | 4.11 | 3.85 | -0.03 | -0.01 | -0.09 | 0.00 | 0.00 | 0.00 | 0.00 | 0.00 | 0.00 | 2.001 | 0.000 | 0.00 | 11.1 |
| 1.8 | 4.07 | 4.14 | 3.87 | -0.03 | -0.01 | -0.09 | 0.00 | 0.00 | 0.00 | 0.00 | 0.00 | 0.00 | 2.006 | 0.000 | 0.00 | 11.2 |
| 1.9 | 4.09 | 4.16 | 3.89 | -0.03 | -0.01 | -0.10 | 0.00 | 0.00 | 0.00 | 0.00 | 0.00 | 0.00 | 2.011 | 0.000 | 0.00 | 11.3 |
| 2.0 | 4.11 | 4.19 | 3.91 | -0.03 | -0.01 | -0.10 | 0.00 | 0.00 | 0.00 | 0.00 | 0.00 | 0.00 | 2.017 | 0.000 | 0.00 | 11.4 |
| 2.1 | 4.13 | 4.21 | 3.94 | -0.03 | -0.01 | -0.11 | 0.00 | 0.00 | 0.00 | 0.00 | 0.00 | 0.00 | 2.024 | 0.000 | 0.00 | 11.5 |
| 2.2 | 4.16 | 4.25 | 3.97 | -0.03 | -0.01 | -0.12 | 0.00 | 0.00 | 0.00 | 0.00 | 0.00 | 0.00 | 2.031 | 0.000 | 0.00 | 11.6 |
| 2.3 | 4.18 | 4.28 | 4.00 | -0.03 | -0.01 | -0.13 | 0.00 | 0.00 | 0.00 | 0.00 | 0.00 | 0.00 | 2.039 | 0.000 | 0.00 | 11.7 |
| 2.4 | 4.21 | 4.33 | 4.05 | -0.03 | -0.01 | -0.15 | 0.00 | 0.00 | 0.00 | 0.00 | 0.00 | 0.00 | 2.048 | 0.000 | 0.01 | 11.8 |
| 2.5 | 4.25 | 4.38 | 4.10 | -0.03 | -0.01 | -0.18 | 0.00 | 0.00 | 0.01 | 0.00 | 0.00 | 0.00 | 2.059 | 0.001 | 0.02 | 12.0 |
| 2.6 | 4.28 | 4.44 | 4.16 | -0.03 | -0.01 | -0.21 | 0.00 | 0.00 | 0.01 | 0.00 | 0.00 | 0.00 | 2.073 | 0.001 | 0.02 | 12.2 |
| 2.7 | 4.32 | 4.54 | 4.27 | -0.04 | 0.00 | -0.28 | 0.00 | 0.00 | 0.00 | 0.00 | 0.00 | 0.00 | 2.092 | 0.000 | 0.01 | 12.5 |
| 2.8 | 4.37 | 4.73 | 4.50 | -0.04 | 0.00 | -0.45 | 0.00 | 0.02 | 0.04 | 0.00 | 0.00 | -0.03 | 2.129 | 0.005 | 0.14 | 13.0 |
| 2.9 | 4.44 | 5.02 | 4.88 | -0.05 | 0.02 | -0.73 | 0.02 | 0.38 | 0.55 | -0.01 | 0.02 | -0.45 | 2.188 | 0.072 | 2.12 | 13.9 |
| 3.0 | 4.50 | 4.52 | 4.09 | -0.04 | -0.01 | -0.06 | 0.08 | 1.00 | 1.39 | -0.02 | 0.05 | -1.14 | 2.099 | 0.197 | 5.98 | 13.6 |
| 3.1 | 4.48 | 3.95 | 3.27 | -0.03 | -0.04 | 0.64 | 0.13 | 0.51 | 0.57 | -0.03 | 0.03 | -0.46 | 1.978 | 0.101 | 3.17 | 11.1 |
| 3.2 | 4.47 | 4.14 | 3.66 | -0.01 | -0.03 | 0.37 | 0.10 | 0.13 | 0.05 | -0.02 | 0.01 | -0.04 | 2.022 | 0.023 | 0.75 | 11.4 |
| 3.3 | 4.52 | 4.35 | 3.91 | -0.02 | -0.03 | 0.19 | 0.04 | 0.03 | 0.03 | 0.00 | 0.00 | 0.01 | 2.064 | 0.009 | 0.30 | 12.0 |
| 3.4 | 4.63 | 4.51 | 4.02 | -0.04 | -0.02 | 0.10 | 0.03 | 0.03 | 0.05 | 0.01 | 0.00 | 0.00 | 2.095 | 0.009 | 0.31 | 12.5 |
| 3.5 | 4.72 | 4.64 | 4.11 | -0.08 | 0.00 | 0.05 | 0.09 | 0.08 | 0.04 | -0.02 | 0.00 | -0.02 | 2.119 | 0.016 | 0.57 | 12.9 |
| 3.6 | 4.75 | 4.70 | 4.20 | -0.04 | -0.01 | 0.05 | 0.15 | 0.16 | 0.05 | -0.09 | 0.04 | -0.06 | 2.134 | 0.028 | 1.01 | 13.1 |
| 3.7 | 4.77 | 4.73 | 4.28 | 0.04 | -0.04 | 0.07 | 0.11 | 0.14 | 0.08 | -0.04 | 0.02 | -0.03 | 2.143 | 0.026 | 0.97 | 13.2 |
| 3.8 | 4.90 | 4.83 | 4.34 | 0.01 | -0.02 | 0.03 | 0.08 | 0.12 | 0.11 | 0.01 | 0.00 | -0.02 | 2.166 | 0.024 | 0.92 | 13.6 |
| 3.9 | 5.05 | 4.96 | 4.39 | -0.04 | -0.01 | 0.01 | 0.12 | 0.14 | 0.12 | 0.00 | 0.01 | -0.03 | 2.191 | 0.028 | 1.11 | 13.9 |
| 4.0 | 5.19 | 5.11 | 4.48 | -0.02 | -0.01 | -0.01 | 0.20 | 0.19 | 0.15 | -0.05 | 0.04 | -0.06 | 2.220 | 0.040 | 1.63 | 14.3 |
| 4.1 | 5.33 | 5.27 | 4.50 | 0.04 | -0.06 | 0.03 | 0.32 | 0.29 | 0.18 | -0.05 | 0.04 | -0.08 | 2.244 | 0.059 | 2.45 | 14.7 |
| 4.2 | 5.37 | 5.38 | 4.58 | 0.07 | -0.06 | 0.05 | 0.55 | 0.51 | 0.16 | 0.01 | 0.00 | -0.05 | 2.262 | 0.090 | 3.84 | 15.0 |
| 4.3 | 5.23 | 5.24 | 4.69 | 0.04 | -0.04 | 0.04 | 0.64 | 0.68 | 0.18 | 0.08 | -0.01 | -0.04 | 2.251 | 0.111 | 4.83 | 14.9 |
| 4.4 | 5.23 | 5.23 | 4.80 | -0.02 | -0.04 | 0.04 | 0.47 | 0.53 | 0.22 | 0.08 | -0.01 | -0.03 | 2.257 | 0.090 | 4.01 | 15.0 |
| 4.5 | 5.53 | 5.46 | 4.93 | -0.03 | -0.05 | 0.03 | 0.38 | 0.58 | 0.28 | 0.10 | -0.01 | 0.00 | 2.305 | 0.090 | 4.09 | 15.7 |
| 4.6 | 5.93 | 5.54 | 5.06 | -0.13 | -0.02 | 0.00 | 0.56 | 0.63 | 0.40 | 0.09 | -0.07 | -0.01 | 2.349 | 0.113 | 5.27 | 16.3 |
| 4.7 | 6.21 | 5.89 | 5.12 | -0.14 | 0.10 | -0.01 | 1.08 | 0.74 | 0.55 | -0.04 | -0.03 | -0.01 | 2.401 | 0.165 | 7.85 | 17.1 |
| 4.8 | 5.91 | 6.06 | 5.15 | -0.02 | 0.05 | -0.02 | 1.70 | 1.26 | 0.67 | -0.03 | 0.14 | -0.02 | 2.402 | 0.253 | 12.28 | 17.4 |
| 4.9 | 5.40 | 5.70 | 5.20 | -0.08 | -0.12 | -0.01 | 1.67 | 1.73 | 0.75 | 0.02 | 0.13 | -0.03 | 2.350 | 0.294 | 14.62 | 16.9 |
| 5.0 | 5.39 | 5.32 | 5.27 | -0.05 | -0.15 | -0.04 | 1.44 | 1.55 | 0.90 | 0.01 | -0.05 | -0.03 | 2.325 | 0.280 | 14.17 | 16.5 |
| 5.1 | 5.52 | 5.49 | 5.31 | -0.11 | 0.02 | -0.05 | 1.43 | 1.37 | 1.10 | 0.03 | -0.08 | -0.06 | 2.348 | 0.276 | 14.28 | 16.8 |
| 5.2 | 5.68 | 5.70 | 5.15 | -0.10 | 0.05 | -0.04 | 1.54 | 1.57 | 1.31 | -0.01 | 0.03 | -0.11 | 2.368 | 0.311 | 16.37 | 17.2 |
| 5.3 | 5.71 | 5.56 | 5.01 | -0.12 | 0.00 | 0.02 | 1.77 | 1.87 | 1.22 | 0.03 | 0.08 | -0.12 | 2.355 | 0.343 | 18.45 | 17.2 |
| 5.4 | 5.73 | 5.42 | 5.15 | -0.18 | -0.04 | 0.03 | 1.95 | 1.76 | 1.14 | -0.04 | 0.09 | -0.06 | 2.357 | 0.343 | 18.80 | 17.2 |
| 5.5 | 5.55 | 5.59 | 5.28 | -0.14 | -0.10 | 0.02 | 2.22 | 1.82 | 1.31 | -0.11 | 0.08 | -0.07 | 2.370 | 0.376 | 20.98 | 17.6 |
| 5.6 | 5.37 | 5.57 | 5.32 | -0.10 | -0.11 | 0.00 | 2.07 | 2.01 | 1.47 | -0.09 | -0.01 | -0.04 | 2.361 | 0.392 | 22.23 | 17.5 |
| 5.7 | 5.67 | 5.55 | 5.27 | -0.13 | -0.03 | -0.04 | 2.06 | 2.08 | 1.66 | -0.09 | -0.03 | -0.08 | 2.380 | 0.406 | 23.48 | 17.8 |
| 5.8 | 5.82 | 5.61 | 5.20 | -0.14 | 0.02 | -0.01 | 2.57 | 2.22 | 1.75 | -0.20 | 0.04 | -0.16 | 2.398 | 0.455 | 26.74 | 18.4 |
| 5.9 | 5.36 | 5.53 | 5.11 | 0.02 | -0.03 | 0.09 | 3.01 | 2.46 | 1.83 | -0.24 | 0.13 | -0.18 | 2.366 | 0.514 | 30.76 | 18.4 |
| 6.0 | 4.81 | 5.33 | 5.08 | 0.05 | -0.13 | 0.15 | 2.85 | 2.55 | 1.79 | -0.13 | 0.11 | -0.09 | 2.311 | 0.518 | 31.51 | 17.8 |
| 6.1 | 4.86 | 5.30 | 5.22 | 0.04 | -0.12 | 0.14 | 2.44 | 2.45 | 1.81 | -0.12 | 0.06 | -0.04 | 2.315 | 0.483 | 29.86 | 17.5 |
| 6.2 | 4.96 | 5.31 | 5.33 | 0.09 | -0.14 | 0.17 | 2.55 | 2.62 | 2.03 | -0.10 | 0.10 | 0.02 | 2.338 | 0.514 | 32.28 | 18.0 |
| 6.3 | 4.85 | 5.18 | 5.26 | 0.10 | -0.23 | 0.05 | 2.43 | 2.60 | 2.33 | -0.03 | 0.08 | 0.13 | 2.318 | 0.530 | 33.83 | 17.9 |
| 6.4 | 5.06 | 5.19 | 5.02 | 0.05 | -0.25 | -0.03 | 2.27 | 2.52 | 2.46 | 0.05 | -0.04 | 0.01 | 2.316 | 0.522 | 33.86 | 17.8 |
| 6.5 | 5.36 | 5.39 | 4.87 | -0.04 | -0.20 | 0.03 | 2.36 | 2.53 | 2.45 | 0.03 | -0.08 | 0.00 | 2.340 | 0.523 | 34.45 | 18.1 |
| 6.6 | 5.58 | 5.49 | 4.82 | -0.04 | -0.16 | 0.03 | 2.67 | 2.70 | 2.40 | -0.02 | -0.14 | 0.03 | 2.366 | 0.547 | 36.60 | 18.6 |
| 6.7 | 5.59 | 5.64 | 4.83 | -0.07 | -0.07 | -0.05 | 3.04 | 2.88 | 2.48 | -0.02 | -0.08 | 0.08 | 2.386 | 0.586 | 39.78 | 19.1 |
| 6.8 | 5.52 | 5.68 | 4.70 | -0.06 | -0.17 | -0.14 | 3.43 | 3.22 | 2.53 | -0.09 | -0.05 | -0.03 | 2.390 | 0.640 | 44.14 | 19.6 |
| 6.9 | 5.11 | 5.62 | 4.57 | 0.01 | -0.14 | -0.07 | 3.72 | 3.54 | 2.45 | -0.07 | -0.15 | -0.17 | 2.360 | 0.686 | 47.95 | 19.7 |
| 7.0 | 4.92 | 5.48 | 4.64 | -0.03 | -0.07 | 0.08 | 3.70 | 3.99 | 2.26 | -0.02 | -0.11 | -0.14 | 2.348 | 0.707 | 50.15 | 19.7 |
| 7.1 | 4.56 | 4.79 | 4.86 | -0.08 | -0.10 | 0.05 | 3.94 | 4.45 | 2.27 | -0.07 | -0.09 | -0.04 | 2.309 | 0.770 | 55.40 | 20.1 |
| 7.2 | 4.00 | 3.96 | 5.01 | 0.00 | -0.09 | 0.03 | 3.58 | 3.94 | 2.43 | -0.14 | -0.12 | -0.10 | 2.210 | 0.750 | 54.77 | 19.0 |
| 7.3 | 4.07 | 4.01 | 5.02 | 0.03 | -0.05 | 0.14 | 3.00 | 3.22 | 2.65 | -0.03 | -0.10 | -0.08 | 2.196 | 0.673 | 49.82 | 17.8 |
| 7.4 | 4.50 | 4.41 | 4.93 | -0.05 | -0.10 | 0.10 | 2.68 | 2.80 | 2.74 | -0.06 | -0.06 | 0.06 | 2.234 | 0.613 | 45.99 | 17.5 |
| 7.5 | 5.03 | 5.05 | 4.94 | -0.05 | -0.14 | -0.04 | 2.91 | 2.84 | 2.77 | -0.10 | -0.12 | 0.03 | 2.320 | 0.612 | 46.54 | 18.6 |
| 7.6 | 5.02 | 5.32 | 4.97 | 0.00 | -0.10 | -0.01 | 3.22 | 3.28 | 2.80 | -0.20 | -0.18 | -0.10 | 2.353 | 0.659 | 50.73 | 19.4 |
| 7.7 | 5.15 | 5.27 | 5.21 | 0.15 | -0.07 | 0.13 | 3.17 | 3.51 | 2.90 | -0.14 | -0.16 | -0.05 | 2.379 | 0.671 | 52.40 | 19.8 |
| 7.8 | 5.61 | 5.54 | 5.18 | 0.18 | -0.07 | 0.05 | 3.34 | 3.44 | 3.31 | 0.02 | -0.18 | 0.06 | 2.434 | 0.691 | 54.66 | 20.6 |
| 7.9 | 5.91 | 6.21 | 4.99 | 0.03 | -0.01 | 0.00 | 4.06 | 4.02 | 3.42 | 0.16 | -0.20 | 0.00 | 2.508 | 0.764 | 61.20 | 22.1 |
| 8.0 | 5.74 | 6.11 | 4.92 | -0.16 | 0.03 | 0.01 | 4.74 | 5.27 | 3.48 | 0.05 | -0.16 | 0.01 | 2.526 | 0.890 | 72.13 | 23.5 |
| 8.1 | 5.33 | 5.12 | 4.91 | -0.13 | 0.00 | -0.03 | 5.31 | 5.81 | 3.42 | -0.09 | -0.12 | 0.00 | 2.467 | 0.983 | 80.69 | 24.0 |
| 8.2 | 4.77 | 4.67 | 5.26 | -0.09 | 0.05 | -0.03 | 5.63 | 5.86 | 3.48 | -0.18 | -0.14 | -0.03 | 2.439 | 1.024 | 85.09 | 24.4 |
| 8.3 | 4.01 | 3.83 | 5.50 | 0.09 | -0.01 | -0.02 | 5.62 | 5.94 | 4.16 | -0.23 | -0.04 | -0.04 | 2.379 | 1.102 | 92.66 | 25.0 |
| 8.4 | 3.85 | 3.63 | 4.95 | 0.20 | -0.09 | -0.04 | 5.02 | 5.13 | 4.88 | 0.02 | -0.15 | -0.08 | 2.307 | 1.086 | 92.46 | 23.9 |
| 8.5 | 4.27 | 4.22 | 4.23 | -0.03 | 0.04 | 0.02 | 5.10 | 5.17 | 4.76 | 0.14 | -0.22 | -0.09 | 2.324 | 1.078 | 92.86 | 23.9 |
| 8.6 | 4.20 | 4.16 | 4.04 | -0.20 | 0.08 | 0.00 | 5.62 | 5.88 | 4.50 | -0.03 | -0.07 | -0.11 | 2.333 | 1.143 | 99.66 | 24.8 |
| 8.7 | 3.84 | 3.52 | 4.02 | -0.06 | -0.05 | 0.09 | 6.03 | 6.22 | 4.25 | -0.16 | -0.05 | -0.06 | 2.288 | 1.202 | 105.99 | 25.3 |
| 8.8 | 3.17 | 3.00 | 4.25 | -0.07 | -0.06 | -0.03 | 6.15 | 6.05 | 4.22 | -0.10 | -0.15 | -0.04 | 2.231 | 1.227 | 109.42 | 25.5 |
| 8.9 | 2.77 | 2.84 | 4.42 | -0.06 | -0.03 | 0.02 | 5.92 | 5.89 | 4.42 | -0.20 | -0.16 | -0.14 | 2.203 | 1.228 | 110.76 | 25.4 |
| 9.0 | 2.54 | 2.67 | 4.50 | 0.03 | -0.02 | 0.06 | 5.65 | 5.98 | 4.74 | -0.21 | -0.22 | -0.11 | 2.189 | 1.246 | 113.69 | 25.7 |
| 9.1 | 2.68 | 2.29 | 4.40 | 0.09 | 0.05 | 0.03 | 5.62 | 6.04 | 5.22 | -0.16 | -0.23 | -0.14 | 2.186 | 1.287 | 118.66 | 26.3 |
| 9.2 | 2.36 | 1.85 | 3.94 | 0.05 | 0.12 | 0.16 | 5.94 | 5.80 | 5.53 | -0.12 | -0.23 | -0.20 | 2.131 | 1.350 | 125.89 | 27.0 |
| 9.3 | 1.89 | 1.78 | 3.69 | 0.09 | 0.21 | 0.22 | 5.77 | 5.48 | 5.50 | -0.16 | -0.12 | -0.13 | 2.068 | 1.351 | 127.31 | 26.8 |
| 9.4 | 1.60 | 1.68 | 3.53 | 0.03 | 0.05 | 0.34 | 5.54 | 5.41 | 5.70 | -0.10 | 0.01 | -0.02 | 2.033 | 1.365 | 130.02 | 26.9 |
| 9.5 | 1.51 | 1.59 | 3.23 | 0.05 | -0.02 | 0.20 | 5.13 | 5.16 | 5.93 | -0.26 | -0.18 | 0.21 | 1.989 | 1.360 | 130.92 | 26.5 |
| 9.6 | 1.74 | 1.74 | 2.72 | 0.24 | 0.09 | 0.00 | 5.08 | 5.10 | 6.06 | -0.23 | -0.16 | 0.16 | 1.982 | 1.365 | 132.83 | 26.3 |
| 9.7 | 1.60 | 1.71 | 2.24 | 0.27 | 0.05 | -0.06 | 5.25 | 5.28 | 5.88 | -0.10 | -0.20 | -0.02 | 1.953 | 1.401 | 137.73 | 26.9 |
| 9.8 | 1.34 | 1.45 | 1.97 | 0.24 | 0.21 | 0.10 | 5.30 | 5.45 | 5.72 | -0.02 | -0.25 | -0.09 | 1.911 | 1.437 | 142.70 | 27.5 |
| 9.9 | 0.94 | 0.95 | 1.58 | 0.22 | 0.25 | 0.18 | 5.08 | 5.43 | 5.40 | 0.01 | -0.05 | 0.02 | 1.814 | 1.462 | 146.67 | 28.0 |
| 10.0 | 0.87 | 0.61 | 1.66 | 0.19 | 0.15 | 0.09 | 4.67 | 4.90 | 4.95 | 0.09 | -0.07 | 0.11 | 1.731 | 1.397 | 141.63 | 26.6 |
| 10.1 | 0.97 | 0.76 | 1.80 | 0.06 | 0.22 | 0.01 | 4.44 | 4.56 | 4.89 | 0.09 | -0.02 | 0.06 | 1.725 | 1.341 | 137.27 | 25.4 |
| 10.2 | 1.10 | 0.83 | 1.80 | 0.06 | 0.10 | 0.01 | 4.31 | 4.31 | 4.88 | -0.02 | 0.05 | 0.01 | 1.720 | 1.308 | 135.26 | 24.6 |
| 10.3 | 1.22 | 1.11 | 1.78 | 0.11 | 0.03 | 0.05 | 4.29 | 4.24 | 4.81 | -0.01 | -0.06 | -0.03 | 1.735 | 1.281 | 133.76 | 24.0 |
| 10.4 | 1.25 | 1.17 | 1.86 | 0.12 | 0.15 | 0.07 | 4.27 | 4.28 | 4.77 | 0.01 | -0.15 | -0.02 | 1.745 | 1.272 | 134.09 | 23.8 |
| 10.5 | 1.45 | 1.36 | 2.03 | 0.13 | 0.24 | 0.12 | 4.25 | 4.30 | 4.86 | -0.02 | -0.04 | -0.04 | 1.784 | 1.252 | 133.29 | 23.5 |
| 10.6 | 1.57 | 1.47 | 2.04 | 0.18 | 0.20 | 0.16 | 4.53 | 4.57 | 5.25 | 0.07 | 0.06 | 0.05 | 1.839 | 1.300 | 139.71 | 24.6 |
| 10.7 | 1.44 | 1.26 | 1.68 | 0.10 | 0.10 | 0.09 | 4.86 | 4.96 | 5.49 | 0.11 | 0.08 | 0.08 | 1.840 | 1.387 | 150.45 | 26.3 |
| 10.8 | 1.01 | 0.76 | 1.37 | 0.06 | 0.08 | 0.12 | 4.99 | 4.95 | 5.53 | 0.10 | 0.02 | 0.07 | 1.776 | 1.452 | 158.90 | 27.7 |
| 10.9 | 0.78 | 0.62 | 1.11 | 0.04 | 0.08 | 0.07 | 4.78 | 4.63 | 5.46 | 0.08 | 0.01 | 0.15 | 1.712 | 1.448 | 159.94 | 27.6 |
| 11.0 | 0.74 | 0.73 | 0.98 | 0.01 | 0.07 | -0.01 | 4.70 | 4.59 | 5.51 | 0.06 | -0.02 | 0.10 | 1.706 | 1.446 | 161.21 | 27.5 |
| 11.1 | 0.67 | 0.62 | 0.55 | 0.00 | 0.14 | 0.01 | 4.65 | 4.69 | 5.62 | -0.01 | -0.06 | 0.05 | 1.679 | 1.485 | 167.04 | 28.3 |
| 11.2 | 0.64 | 0.46 | 0.07 | 0.08 | 0.19 | 0.01 | 4.70 | 4.64 | 5.31 | -0.02 | 0.03 | 0.05 | 1.626 | 1.501 | 170.44 | 28.9 |
| 11.3 | 0.42 | 0.42 | 0.02 | 0.11 | 0.15 | 0.02 | 4.72 | 4.61 | 4.86 | 0.04 | 0.12 | 0.03 | 1.585 | 1.492 | 170.82 | 28.9 |
| 11.4 | 0.37 | 0.29 | 0.13 | 0.06 | 0.02 | 0.04 | 4.58 | 4.62 | 4.76 | 0.09 | 0.14 | 0.04 | 1.568 | 1.483 | 171.39 | 28.7 |
| 11.5 | 0.34 | 0.18 | -0.02 | -0.01 | -0.04 | 0.04 | 4.70 | 4.61 | 4.74 | 0.06 | 0.00 | 0.07 | 1.558 | 1.503 | 175.16 | 29.2 |
| 11.6 | 0.08 | 0.03 | -0.13 | 0.03 | 0.06 | -0.01 | 4.76 | 4.61 | 4.52 | -0.03 | -0.07 | 0.06 | 1.520 | 1.522 | 178.98 | 29.9 |
| 11.7 | -0.20 | -0.17 | -0.06 | 0.13 | 0.13 | 0.01 | 4.67 | 4.55 | 4.40 | 0.00 | -0.04 | 0.01 | 1.484 | 1.531 | 181.54 | 30.3 |
| 11.8 | -0.35 | -0.28 | -0.15 | 0.11 | 0.18 | 0.07 | 4.48 | 4.42 | 4.43 | 0.11 | 0.00 | 0.02 | 1.447 | 1.535 | 183.59 | 30.7 |
| 11.9 | -0.48 | -0.38 | -0.34 | 0.01 | 0.19 | 0.07 | 4.34 | 4.40 | 4.26 | 0.12 | 0.10 | 0.10 | 1.406 | 1.541 | 185.87 | 31.2 |
| 12.0 | -0.50 | -0.59 | -0.23 | -0.01 | 0.09 | 0.02 | 4.16 | 4.30 | 3.99 | 0.02 | 0.16 | 0.09 | 1.366 | 1.519 | 184.73 | 30.9 |
| 12.1 | -0.52 | -0.70 | -0.10 | 0.09 | 0.04 | 0.02 | 4.20 | 4.16 | 4.08 | 0.05 | 0.13 | 0.10 | 1.366 | 1.518 | 186.20 | 30.9 |
| 12.2 | -0.79 | -0.85 | -0.16 | 0.03 | -0.02 | -0.03 | 4.16 | 3.98 | 4.17 | 0.13 | 0.12 | 0.12 | 1.331 | 1.541 | 190.57 | 31.9 |
| 12.3 | -1.00 | -0.85 | -0.35 | -0.04 | -0.04 | -0.07 | 3.86 | 3.81 | 4.26 | 0.10 | 0.02 | 0.08 | 1.286 | 1.545 | 192.64 | 32.6 |
| 12.5 | -0.88 | -1.07 | -0.75 | -0.03 | 0.11 | -0.02 | 3.42 | 3.52 | 3.98 | 0.01 | 0.04 | 0.01 | 1.194 | 1.525 | 193.15 | 33.2 |
| 13.0 | -0.82 | -0.82 | -0.73 | -0.01 | 0.00 | 0.04 | 3.10 | 3.04 | 3.27 | 0.02 | -0.02 | 0.03 | 1.107 | 1.419 | 186.94 | 31.4 |
| 13.5 | -1.13 | -1.18 | -1.20 | -0.01 | 0.00 | 0.01 | 2.84 | 2.79 | 3.15 | -0.01 | 0.07 | 0.04 | 0.995 | 1.470 | 201.09 | 35.2 |
| 14.0 | -1.13 | -1.16 | -1.16 | -0.02 | 0.00 | 0.00 | 2.14 | 2.19 | 2.41 | 0.05 | -0.01 | 0.03 | 0.829 | 1.355 | 192.20 | 36.0 |
| 14.5 | -0.91 | -0.94 | -1.07 | -0.01 | 0.00 | 0.01 | 1.85 | 1.82 | 1.86 | 0.02 | 0.05 | 0.00 | 0.745 | 1.237 | 181.78 | 34.9 |
| 15.0 | -0.78 | -0.83 | -0.80 | 0.02 | 0.02 | 0.00 | 1.65 | 1.64 | 1.65 | 0.01 | 0.00 | -0.01 | 0.718 | 1.149 | 174.66 | 32.8 |
| 15.5 | -0.74 | -0.73 | -0.59 | 0.01 | -0.02 | 0.00 | 1.41 | 1.44 | 1.50 | 0.02 | 0.00 | 0.04 | 0.677 | 1.070 | 168.12 | 31.6 |
| 16.0 | -0.61 | -0.62 | -0.80 | 0.00 | -0.01 | -0.01 | 1.23 | 1.22 | 1.46 | 0.01 | 0.01 | -0.03 | 0.629 | 1.035 | 167.91 | 32.4 |
| 16.5 | -0.57 | -0.57 | -0.64 | -0.02 | 0.01 | 0.00 | 1.12 | 1.11 | 1.15 | -0.01 | -0.01 | 0.00 | 0.583 | 0.967 | 161.74 | 32.2 |
| 17.0 | -0.45 | -0.49 | -0.51 | 0.00 | 0.00 | 0.00 | 0.95 | 0.91 | 0.97 | 0.01 | 0.00 | 0.01 | 0.536 | 0.878 | 151.24 | 31.5 |
| 17.5 | -0.33 | -0.31 | -0.38 | -0.01 | -0.02 | -0.02 | 0.80 | 0.76 | 0.76 | 0.01 | 0.02 | 0.00 | 0.502 | 0.769 | 136.45 | 29.5 |
| 18.0 | -0.22 | -0.20 | -0.16 | -0.01 | -0.01 | -0.01 | 0.79 | 0.78 | 0.75 | 0.00 | 0.00 | 0.00 | 0.550 | 0.703 | 128.33 | 24.1 |
| 18.5 | -0.11 | -0.14 | -0.11 | 0.00 | 0.01 | -0.01 | 0.71 | 0.74 | 0.82 | 0.02 | 0.01 | -0.01 | 0.569 | 0.665 | 124.67 | 21.7 |
| 19.0 | -0.09 | -0.12 | -0.17 | 0.00 | 0.00 | -0.01 | 0.77 | 0.74 | 0.78 | 0.00 | 0.00 | -0.01 | 0.570 | 0.670 | 129.03 | 21.8 |
| 19.5 | -0.13 | -0.09 | -0.09 | 0.00 | 0.01 | 0.02 | 0.68 | 0.67 | 0.69 | 0.00 | -0.01 | -0.01 | 0.540 | 0.629 | 124.30 | 21.9 |
| 20.0 | -0.05 | -0.05 | -0.06 | 0.00 | -0.01 | 0.00 | 0.60 | 0.58 | 0.64 | 0.01 | 0.00 | 0.01 | 0.526 | 0.576 | 116.78 | 20.9 |
| 20.5 | 0.02 | 0.04 | -0.05 | 0.00 | 0.00 | 0.01 | 0.57 | 0.55 | 0.56 | 0.01 | 0.00 | 0.00 | 0.528 | 0.529 | 109.89 | 19.2 |
| 21.0 | 0.05 | 0.04 | 0.02 | -0.01 | 0.00 | 0.01 | 0.52 | 0.51 | 0.49 | 0.00 | 0.00 | 0.00 | 0.521 | 0.483 | 102.87 | 18.2 |
| 21.5 | 0.10 | 0.10 | 0.07 | 0.00 | -0.01 | 0.00 | 0.48 | 0.48 | 0.48 | -0.01 | 0.01 | 0.01 | 0.540 | 0.445 | 96.95 | 16.0 |
| 22.0 | 0.16 | 0.15 | 0.13 | -0.01 | -0.01 | 0.01 | 0.46 | 0.47 | 0.45 | -0.01 | 0.00 | 0.01 | 0.561 | 0.412 | 91.76 | 13.9 |
| 22.5 | 0.17 | 0.14 | 0.16 | 0.00 | -0.01 | 0.00 | 0.49 | 0.48 | 0.45 | 0.01 | -0.01 | 0.01 | 0.573 | 0.415 | 94.64 | 13.4 |
| 23.0 | 0.14 | 0.15 | 0.17 | 0.00 | 0.01 | 0.00 | 0.45 | 0.43 | 0.42 | 0.00 | 0.00 | 0.00 | 0.553 | 0.392 | 91.44 | 13.8 |
| 23.5 | 0.16 | 0.18 | 0.19 | 0.00 | 0.00 | 0.00 | 0.38 | 0.38 | 0.38 | 0.00 | 0.00 | 0.00 | 0.545 | 0.346 | 82.49 | 13.1 |
| 24.0 | 0.19 | 0.18 | 0.21 | 0.00 | 0.00 | 0.00 | 0.37 | 0.36 | 0.36 | 0.00 | 0.00 | 0.00 | 0.551 | 0.329 | 80.15 | 12.3 |
| 24.5 | 0.22 | 0.23 | 0.24 | 0.00 | 0.00 | 0.00 | 0.30 | 0.30 | 0.35 | 0.00 | 0.00 | 0.01 | 0.556 | 0.286 | 70.98 | 11.2 |
| 25.0 | 0.27 | 0.26 | 0.24 | 0.00 | 0.00 | 0.00 | 0.29 | 0.30 | 0.31 | 0.00 | -0.01 | 0.00 | 0.569 | 0.261 | 66.20 | 10.0 |

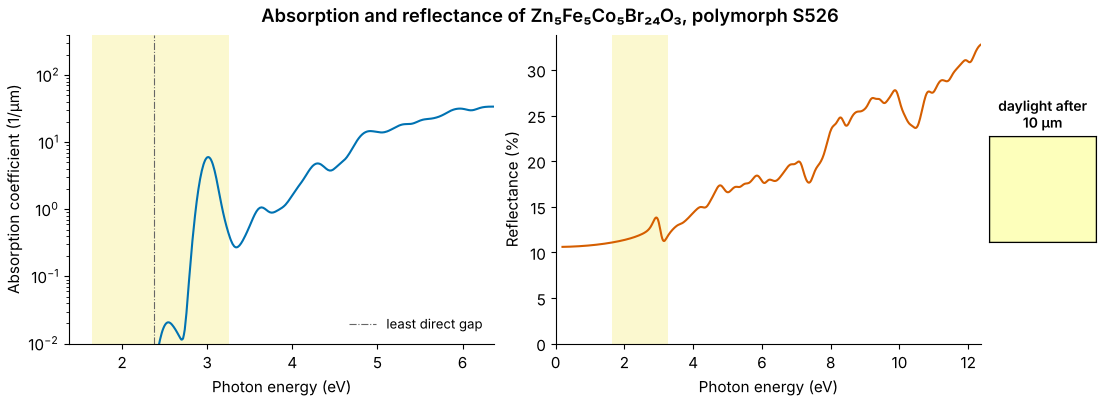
The absorption coefficient of the mean permittivity (left), and the reflectance face on as a mean over polarisations, smoothed by 0.05 eV (middle), moved up by 1.03 eV to HSE06's gap. Yellow marks the visible range. The square is the colour of daylight after 10 µm of the crystal, with no loss to reflection.

Daylight that has passed 10 µm of the crystal has the CIELAB coordinates L* 99, a* -12, b* 33, which is yellow-green. With no shift it has L* 28, a* -58, b* 43, which is dark green. Daylight and the eye are the CIE's standards, D65 and the observer of 1931.

These are the most prominent peaks of the mean ε₂ between bands below 12 eV, after smoothing by 0.1 eV. The shares are those of the transitions within 0.25 eV of each, by the shells on which they start and end.

| Energy (eV) | ε₂ | Largest shares |
| --- | --- | --- |
| 3.00 | 0.51 | Fe d → Co d 42% and Fe d → Fe d 22% |
| 7.08 | 3.39 | Br p → Fe d 17%, Br p → Br p 11% and Br p → Zn s 9% |
| 9.20 | 5.65 | Br p → Br p 14% and Br p → Br d 11% |
| 10.80 | 5.06 | Br p → Br d 16% and Br p → Br p 13% |

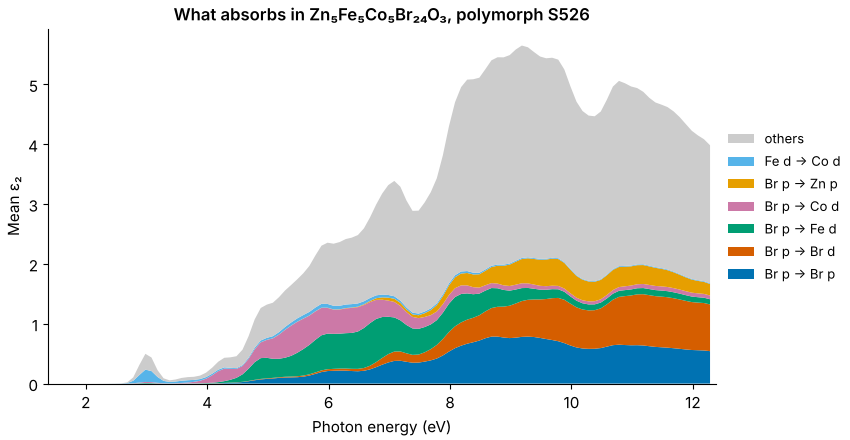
The mean ε₂, moved up by 1.03 eV to HSE06's gap, smoothed by 0.1 eV and split by the shells on which its transitions start and end. The shares are those at the coarser mesh's points, by the states' weights in the atoms' spheres.

#### Energy loss and films

A fast electron loses energy in proportion to −Im(1/ε), which peaks at a plasmon, where ε₁ passes through zero. A peak at which ε₁ stays far from zero comes from transitions between bands, and the main plasmon can lie above the range shown. Local fields, which are left out, move such peaks, and transitions above 30 eV count here only by their static part. The curve is highest near the end of its range, and isn't reliable there, since local fields can damp such a rise strongly and the calculated bands are running out.

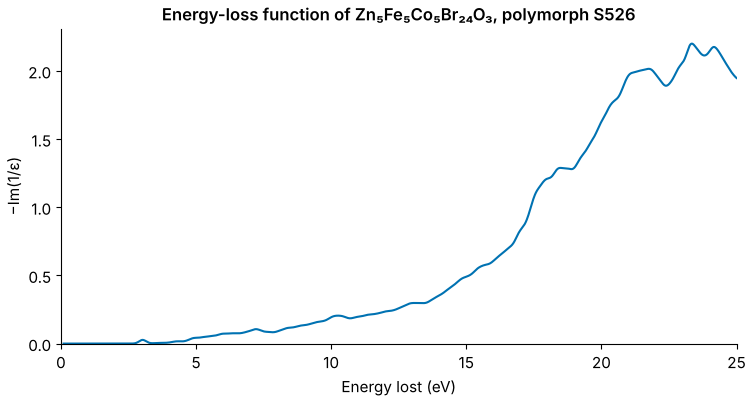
The loss function of the mean permittivity, as fast electrons would see it at small angles, moved up by 1.03 eV to HSE06's gap, smoothed by 0.1 eV.

| Peak (eV) | −Im(1/ε) | ε₁ there | ε₂ there |
| --- | --- | --- | --- |
| 23.34 | 2.20 | 0.16 | 0.38 |

A free-standing film of thickness d passes the share |(1 − r²) e^(iδ) / (1 − r² e^(2iδ))|² of the light, with r = (√ε − 1)/(√ε + 1) and δ = 2π √ε d/λ. The table gives it in %, for the mean permittivity.

| Wavelength (nm) | 50 nm | 200 nm | 1000 nm |
| --- | --- | --- | --- |
| 193 | 12.9 | 0.1 | 0.0 |
| 248 | 41.2 | 4.2 | 0.0 |
| 355 | 60.7 | 57.3 | 50.8 |
| 405 | 52.4 | 32.5 | 0.6 |
| 486 | 62.8 | 70.7 | 60.5 |
| 589 | 68.7 | 66.7 | 91.8 |
| 656 | 72.2 | 80.4 | 91.7 |
| 1064 | 85.8 | 78.0 | 76.0 |
| 1550 | 92.5 | 65.1 | 65.5 |
| 2500 | 96.9 | 72.9 | 66.5 |

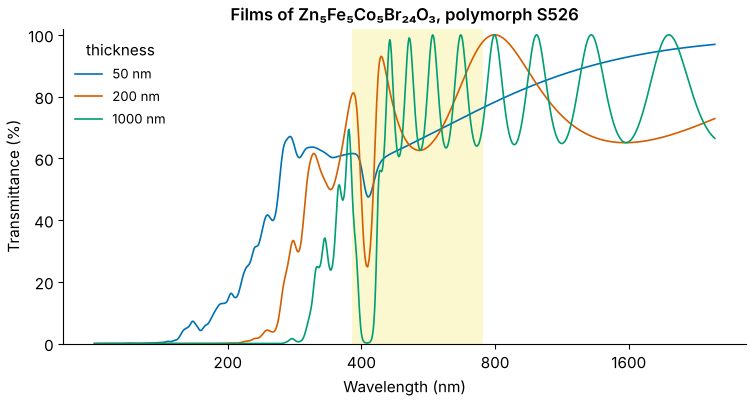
The transmittance of free-standing films of fine grains, with their interference fringes, moved up by 1.03 eV to HSE06's gap. Yellow marks the visible range.

#### Refractive index

Under the gap the principal indices are the roots of the tensor's eigenvalues, and the birefringence is the greatest less the least. The lattice's part, which lowers the index in the infrared, is left out.

| Wavelength (nm) | Least | Middle | Greatest | Mean | Birefringence |
| --- | --- | --- | --- | --- | --- |
| 589 | 1.974 | 2.032 | 2.064 | 2.024 | 0.089 |
| 656 | 1.963 | 2.021 | 2.047 | 2.010 | 0.084 |
| 1064 | 1.937 | 1.993 | 2.013 | 1.981 | 0.076 |
| 1550 | 1.930 | 1.984 | 2.003 | 1.972 | 0.074 |
| 2500 | 1.925 | 1.980 | 1.998 | 1.968 | 0.073 |
| 5000 | 1.924 | 1.978 | 1.996 | 1.966 | 0.072 |

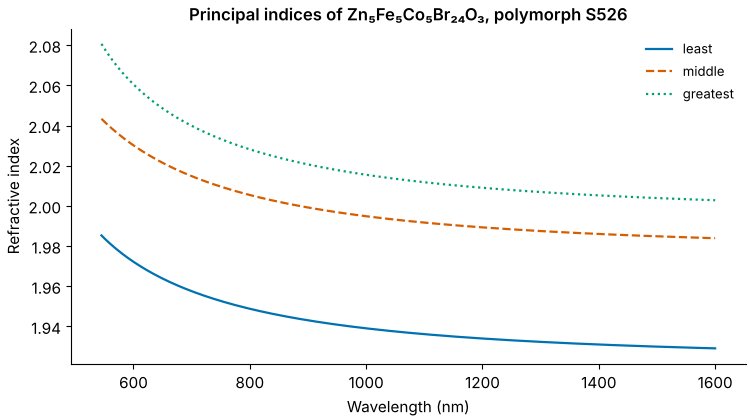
The three principal refractive indices where the crystal doesn't absorb by direct transitions, moved up by 1.03 eV to HSE06's gap. The lattice's part is left out.

Up to 1.78 eV the mean permittivity fits Sellmeier's form n² = 2.6345 + 1.2281 λ²/(λ² − 0.05486), with λ in µm, and misses by 5.0e-05 as a root mean square. From it come the group index, n − λ dn/dλ, and the dispersion of the group velocity, λ³/(2πc²) d²n/dλ². The lattice's part, which turns the dispersion negative in the infrared, is left out.

| Wavelength (nm) | Index | Group index | Dispersion (fs²/mm) |
| --- | --- | --- | --- |
| 1064 | 1.981 | 2.014 | 199 |
| 1550 | 1.973 | 1.988 | 126 |
| 2500 | 1.968 | 1.974 | 75 |

#### As a solar absorber

A film of thickness d with a mirror behind it absorbs the share 1 − exp(−2αd) of each energy in the standard spectrum AM1.5G (ASTM G173, 1000 W/m²), which gives its short-circuit current J. Its dark current is taken as the emission of a perfect absorber with its gap of 2.3415 eV, without spin–orbit coupling, at 300 K: J₀ = 2πq (kT)³ (x² + 2x + 2) exp(−x)/(h³c²) = 1.06e-33 mA/cm², with q the electron's charge and x the gap over kT. So a weak edge lowers the current, and isn't allowed to raise the open-circuit voltage, V = kT ln(J/J₀ + 1)/q. The efficiency is the greatest power on the diode's curve, J × V × the fill factor, over the sunlight's. All the sunlight above the gap would give 8.3 mA/cm² and 15.6%, which is Shockley and Queisser's limit. Defects, reflection and transport are left out.

| Thickness (nm) | J (mA/cm²) | Share of the light above the gap (%) | V (V) | Fill factor | Efficiency (%) |
| --- | --- | --- | --- | --- | --- |
| 50 | 0.57 | 7 | 1.948 | 0.930 | 1.0 |
| 100 | 0.96 | 12 | 1.962 | 0.931 | 1.8 |
| 200 | 1.47 | 18 | 1.973 | 0.931 | 2.7 |
| 500 | 2.16 | 26 | 1.983 | 0.931 | 4.0 |
| 1000 | 2.67 | 32 | 1.988 | 0.931 | 4.9 |
| 2000 | 3.16 | 38 | 1.993 | 0.931 | 5.9 |
| 5000 | 3.82 | 46 | 1.997 | 0.932 | 7.1 |

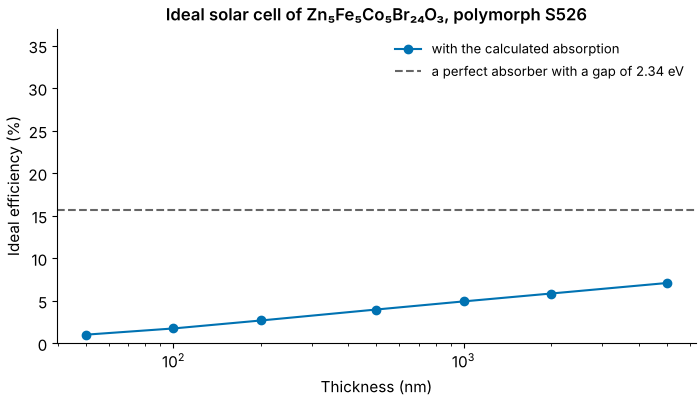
An ideal solar cell's efficiency against the film's thickness, with two passes of the light and a perfect absorber's dark current.

#### Error bars

Each value was found again from the coarser mesh's spectrum, and with the gap raised by its own error bar. Its error bar is the root of the sum of the two changes' squares. That covers the sampling of the Brillouin zone alone, and not along a₃, where both meshes have the same count. The last column has each value with r²SCAN+rVV10+U's own gap, and so shows how much it hangs on the functional. Neither covers excitons, local fields or the lattice's motion.

|  | Finer mesh | Coarser mesh | Gap raised by its error bar | ± | Shifted by 1.25 eV | With no shift |
| --- | --- | --- | --- | --- | --- | --- |
| Mean electronic permittivity after the shift | 3.863 | 3.916 | 3.837 | 0.059 | 3.794 | 4.258 |
| Least principal permittivity | 3.698 | 3.707 | 3.674 | 0.025 | 3.635 | 4.054 |
| Greatest principal permittivity | 3.981 | 4.056 | 3.953 | 0.080 | 3.907 | 4.411 |
| Mean index at 589 nm | 2.0236 | 2.0391 | 2.0143 | 0.0181 | 1.9993 | – |
| Birefringence at 589 nm without local fields | 0.0894 | 0.1059 | 0.0869 | 0.0167 | 0.0833 | – |
| Energy at which absorption first reaches 1 per µm (eV) | 2.865 | 2.856 | 2.943 | 0.079 | 3.078 | 1.854 |
| Absorption 0.5 eV above the least direct gap (1/µm) | 1.27 | 1.51 | 1.31 | 0.24 | 1.38 | 0.78 |
| Absorption 1 eV above the least direct gap (1/µm) | 0.29 | 0.55 | 0.29 | 0.27 | 0.31 | 0.19 |
| Ideal solar efficiency of a 500 nm film (%) | 3.98 | 4.10 | 3.42 | 0.58 | 2.47 | 10.76 |
| Ideal solar efficiency of a 2 µm film (%) | 5.86 | 6.16 | 5.09 | 0.83 | 3.82 | 16.84 |
| Solar limit of a perfect absorber with the same gap (%) | 15.64 | 15.64 | 14.11 | 1.53 | 11.49 | 33.26 |
| Reflectance at 589 nm (%) | 11.46 | 11.69 | 11.32 | 0.27 | 11.10 | 11.69 |

The error bar of HSE06's gaps is the 0.0795 eV between its two meshes, and covers the mesh alone.

#### Limits

The shift rests on HSE06. Another hybrid can give another gap, which the error bars don't cover.

Local fields differ between the axes, so they can change the birefringence by far more than its error bar here. A self-consistent response to a field includes them, and this spectrum doesn't.

Gaussians at a few k-points give the absorption just above the edge as separate bumps, and what they spill under the least direct gap is cut from ε₂ but kept in ε₁. So the onset and any thin film's efficiency are rough.

Transitions within an open shell (d–d or f–f), which are weak but can set a crystal's colour, aren't described by independent electrons. Nor are the multiplets and the pull of a hole left in such a shell, so an edge that starts on one is rough.



Further known sources of error: the limited number of empty bands.
